# Simulated properties of Fe3Si4Se12F, polymorph S24

The nominal charges in Fe3Si4Se12F are Fe +3, Si +4, Se -2 and F -1. A structure search gave the polymorphs and their orderings their names. “The learned potential” is the interatomic potential of that search. Our DFT code, like VASP, is a plane-wave DFT code. These logs supplement a report on the compound, whose other calculations supply the inputs that aren't derived here.

## Magnetism of Fe3Si4Se12F, polymorph S24

These runs look for the magnetic ground state. They fix a Hubbard U, try several fillings of the open shells, and go on to compare spin orders where there are any to compare.

Starting structure, polymorph S24, from a relaxation in r²SCAN+rVV10 that didn't meet its tolerances
atoms  volume (Å³ an atom)
60     23.789

Our DFT code, linear response in r²SCAN+U, polymorph S24, in a first state, with U in = Fe 4.0 eV, cell repeated 1×1×1
Crystal: 60 atoms, lattice volume = 1427.369 Å³
Fe (atom 15 and its equivalents): n₀ = 6.3794, χ₀ = -0.2147 eV⁻¹, χ = -0.1017 eV⁻¹, U = 5.167 eV
Fe (atom 16 and its equivalents): n₀ = 6.1375, χ₀ = -0.3983 eV⁻¹, χ = -0.1507 eV⁻¹, U = 4.112 eV
Fe (atom 17 and its equivalents): n₀ = 6.4146, χ₀ = -0.2561 eV⁻¹, χ = -0.1100 eV⁻¹, U = 5.166 eV
Fe (atom 18 and its equivalents): n₀ = 6.3438, χ₀ = -0.2637 eV⁻¹, χ = -0.1181 eV⁻¹, U = 4.622 eV
Fe (atom 19 and its equivalents): n₀ = 6.1096, χ₀ = -0.3895 eV⁻¹, χ = -0.1493 eV⁻¹, U = 4.130 eV
Fe (atom 20 and its equivalents): n₀ = 6.3211, χ₀ = -0.4268 eV⁻¹, χ = -0.1467 eV⁻¹, U = 4.445 eV
Fe (atom 21 and its equivalents): n₀ = 6.3905, χ₀ = -0.2519 eV⁻¹, χ = -0.1108 eV⁻¹, U = 5.026 eV
Fe (atom 22 and its equivalents): n₀ = 6.3090, χ₀ = -0.1456 eV⁻¹, χ = -0.0885 eV⁻¹, U = 4.420 eV
(the other sites' lines are left out, though they count in each element's mean)

Our DFT code, linear response in r²SCAN+U, polymorph S24, in the lowest state of the search below, with U in = Fe 4.7 eV, cell repeated 1×1×1
Crystal: 60 atoms, lattice volume = 1427.369 Å³
Fe (atom 15 and its equivalents): n₀ = 6.3778, χ₀ = -0.2011 eV⁻¹, χ = -0.0997 eV⁻¹, U = 5.046 eV
Fe (atom 16 and its equivalents): n₀ = 6.2892, χ₀ = -0.1476 eV⁻¹, χ = -0.0887 eV⁻¹, U = 4.499 eV
Fe (atom 17 and its equivalents): n₀ = 6.4108, χ₀ = -0.2232 eV⁻¹, χ = -0.1031 eV⁻¹, U = 5.218 eV
Fe (atom 18 and its equivalents): n₀ = 6.3409, χ₀ = -0.1758 eV⁻¹, χ = -0.0953 eV⁻¹, U = 4.801 eV
Fe (atom 19 and its equivalents): n₀ = 6.2915, χ₀ = -0.1519 eV⁻¹, χ = -0.0899 eV⁻¹, U = 4.533 eV
Fe (atom 20 and its equivalents): n₀ = 6.4031, χ₀ = -0.2216 eV⁻¹, χ = -0.1035 eV⁻¹, U = 5.148 eV
Fe (atom 21 and its equivalents): n₀ = 6.3828, χ₀ = -0.2021 eV⁻¹, χ = -0.0998 eV⁻¹, U = 5.066 eV
Fe (atom 22 and its equivalents): n₀ = 6.2935, χ₀ = -0.1516 eV⁻¹, χ = -0.0892 eV⁻¹, U = 4.606 eV
(the other sites' lines are left out, though they count in each element's mean)



Occupation-matrix control in r²SCAN+U, polymorph S24, Fe with 6 electrons on six of the cell's nine Fe ions, over which the whole cell's energy is shared, while the others start as they last ended: 9 of 9 starts converged (the shell has 5 high-spin fillings), and the lowest 9 are listed
start                         above lowest (eV an ion)  gap (eV)  moments (μB)
↑ z2 xz yz x2-y2 xy, ↓ xy     0.0000                    0.00      Fe |m| 3.20 to 3.80 Se |m| 0.00 to 0.24
↑ z2 xz yz x2-y2 xy, ↓ yz     0.0231                    0.00      Fe |m| 3.26 to 3.79 Se |m| 0.00 to 0.12
↑ z2 xz yz x2-y2 xy, ↓ z2     0.0231                    0.00      Fe |m| 3.26 to 3.79 Se |m| 0.00 to 0.12
↑ z2 xz yz x2-y2 xy, ↓ xz     0.0312                    0.00      Fe |m| 3.23 to 3.80 Se |m| 0.00 to 0.13
↑ z2 xz yz x2-y2 xy, ↓ x2-y2  0.1337                    0.00      Fe |m| 3.46 to 3.81 Se |m| 0.00 to 0.22
↑ z2 xz yz xy, ↓ xz xy        0.1692                    0.00      Fe |m| 2.18 to 3.79 Se |m| 0.00 to 0.31
↑ z2 xz yz xy, ↓ yz xy        0.3308                    0.00      Fe |m| 2.13 to 3.78 Se |m| 0.00 to 0.32
↑ xz yz xy, ↓ xz yz xy        0.9412                    0.00      Fe |m| 0.00 to 3.78 Se |m| 0.00 to 0.12
↑ z2 yz xy, ↓ z2 yz xy        1.1302                    0.00      Fe |m| 0.01 to 3.77 Se |m| 0.00 to 0.13

Occupation-matrix control in r²SCAN+U, polymorph S24, Fe with 5 electrons on three of the cell's nine Fe ions, over which the whole cell's energy is shared, while the others start as they last ended: 5 of 5 starts converged (the shell has 1 high-spin filling), and the lowest 5 are listed
start                        above lowest (eV an ion)  gap (eV)  moments (μB)
↑ z2 xz yz xy, ↓ xy          0.0000                    0.00      Fe |m| 3.15 to 3.50 Se |m| 0.00 to 0.26
↑ z2 xz yz xy, ↓ yz          0.0000                    0.00      Fe |m| 3.15 to 3.50 Se |m| 0.00 to 0.26
↑ xz yz xy, ↓ yz xy          0.0000                    0.00      Fe |m| 3.15 to 3.50 Se |m| 0.00 to 0.26
↑ xz yz xy, ↓ xz xy          0.0000                    0.00      Fe |m| 3.15 to 3.50 Se |m| 0.00 to 0.26
↑ z2 xz yz x2-y2 xy, ↓ none  0.1549                    0.00      Fe |m| 3.26 to 3.79 Se |m| 0.00 to 0.12

The routes to the ground state at that U, polymorph S24. Each is named for its start, which the run is free to leave. The fillings tried have the nominal charge's count of electrons, or one within an electron of it. Where none of them beat the state that the search began with, an element's lowest filling is that state's
route                          E (eV)         gap (eV)  moments (μB)
lowest of all                  -247691.75144  0.0       Fe |m| 3.15 to 3.50 Se |m| 0.00 to 0.26
each element's lowest filling  -247691.65927  0.0       Fe |m| 3.14 to 3.50 Se |m| 0.00 to 0.27
Our code's search              -247691.67348  0.0       Fe |m| 3.19 to 3.50 Se |m| 0.00 to 0.20
U-ramping                      not converged            none

Unlike fillings after relaxation of the cell and atoms in r²SCAN+U+D4, polymorph S24. The spin orders are calculated on filling 3
state      atoms  volume (Å³ an atom)  space group  E (eV)         gap (eV)  moments (μB)
filling 1  60     24.833               P1           -247700.92499  0.0       Fe |m| 3.36 to 3.56 Se |m| 0.00 to 0.32
filling 2  60     24.827               P1           -247700.92493  0.0       Fe |m| 3.36 to 3.56 Se |m| 0.00 to 0.32
filling 3  60     24.781               P1           -247700.8556   0.0       Fe |m| 3.40 to 3.83 Se |m| 0.00 to 0.23

The same in HSE06+D4, polymorph S24
state      E (eV)         gap (eV)  moments (μB)
filling 1  -247353.1735   0.0       Fe |m| 3.23 to 3.48 Se |m| 0.00 to 0.27
filling 3  -247353.94332  0.0       Fe |m| 3.27 to 3.86 Se |m| 0.00 to 0.18

The primitive cell to which the supercells and wavevectors below refer, and its spins, polymorph S24
a =   6.9852   0.0284  -0.0678  (Å; length 6.986)
b =  -1.8765   9.2485   0.0157  (Å; length 9.437)
c =  -1.4279  -4.1136  23.0117  (Å; length 23.420)
element  fractional position   moment (μB)
Fe       0.1381 0.1547 0.3665  +3.56
Fe       0.1590 0.3127 0.6456  +3.60
Fe       0.3399 0.3845 0.4912  +3.70
Fe       0.4672 0.4916 0.3676  +3.53
Fe       0.4995 0.6433 0.6463  +3.83
Fe       0.6549 0.7228 0.4966  +3.40
Fe       0.7943 0.8197 0.3710  +3.49
Fe       0.8329 0.9827 0.6454  +3.59
Fe       0.9990 0.0431 0.4894  +3.70

Collinear spin orders in r²SCAN+U, polymorph S24: the lowest 14 of 25, each against parallel spins in its own supercell (rows of the matrix on the primitive cell)
supercell    spins               above parallel (meV a primitive cell)  gap (eV)
100/010/001  uduuduudu           -26.208                                0.00
100/010/002  ddddddddduduuduudu  -12.938                                0.00
100/010/001  uduuddudu           38.174                                 0.00
100/010/001  uduuddddd           60.925                                 0.00
100/010/001  uduuuudud           79.865                                 0.00
100/010/001  uudduduuu           87.055                                 0.00
100/010/001  ududdduud           91.151                                 0.00
100/010/001  udddududu           132.418                                0.00
100/010/001  uuuuuuddd           140.333                                0.00
100/011/002  ududududududududuu  141.396                                0.00
100/010/001  uuddudddd           142.337                                0.00
100/010/001  uuduuduud           143.660                                0.00
100/010/001  uudduuudu           148.159                                0.00
100/010/001  uudududud           156.417                                0.00

The order that is called the lowest from here on, polymorph S24
uduuduudu in 100/010/001

Orders of polymorph S24 that are left out of that ranking and of the fit
supercell    spins               above parallel (meV a primitive cell)  why
100/010/001  udddudduu           209.252                                A shell's filling changed, in it or in its cell's parallel start.
100/010/001  uuudduudd           163.906                                A shell's filling changed, in it or in its cell's parallel start.
100/010/001  udddduuuu           187.461                                A shell's filling changed, in it or in its cell's parallel start.
100/010/001  uududdudu           187.668                                A shell's filling changed, in it or in its cell's parallel start.
100/010/001  uuddduduu           269.449                                A shell's filling changed, in it or in its cell's parallel start.
100/011/002  dduuuuddduuudduuud  138.242                                A shell's filling changed, in it or in its cell's parallel start.
100/011/002  ududdddduduuuuuuud  174.208                                A shell's filling changed, in it or in its cell's parallel start.
110/020/001  duudduuuuudduudddd  137.071                                A shell's filling changed, in it or in its cell's parallel start.

Heisenberg fit, E = −Σ J s·s′ over pairs of unit spins within 13.5 Å, polymorph S24: 25 orders, rms energy 153.181 meV, rms miss of an order that is left out 60.423 meV
pair   distance (Å)  pairs a cell  J (meV)         error (meV)
Fe–Fe  3.25–3.44     6             11.353          3.198
Fe–Fe  3.46–3.61     9             6.247           2.384
Fe–Fe  3.89–4.06     6             0.719           2.868
Fe–Fe  5.89–6.06     8             not determined
Fe–Fe  6.11–6.25     7             not determined
Fe–Fe  6.32–6.46     9             not determined
Fe–Fe  6.75–6.95     13            not determined
Fe–Fe  6.98–7.17     30            not determined
Fe–Fe  7.25–7.36     8             not determined
Fe–Fe  7.53–7.71     3             not determined
Fe–Fe  7.76–7.79     3             not determined
Fe–Fe  8.37–8.54     12            not determined
Fe–Fe  8.57–8.70     8             not determined
Fe–Fe  8.83–8.97     2             not determined
Fe–Fe  9.05–9.24     17            not determined
Fe–Fe  9.26–9.44     22            not determined
Fe–Fe  9.46–9.62     11            not determined
Fe–Fe  9.79–9.98     5             not determined
Fe–Fe  10.03–10.03   1             not determined
Fe–Fe  10.59–10.59   9             not determined
Fe–Fe  10.88–11.08   14            not determined
Fe–Fe  11.09–11.22   8             not determined
Fe–Fe  11.29–11.49   5             not determined
Fe–Fe  11.51–11.67   5             not determined
Fe–Fe  11.71–11.78   4             not determined
Fe–Fe  12.02–12.22   15            not determined
Fe–Fe  12.25–12.44   25            not determined
Fe–Fe  12.51–12.71   20            not determined
Fe–Fe  12.73–12.91   21            not determined
Fe–Fe  13.14–13.34   10            not determined
Fe–Fe  13.36–13.46   10            not determined

Our DFT code, HSE06, polymorph S24, the lowest order, run in supercell 100/010/002
Crystal: 120 atoms, lattice volume = 2973.746 Å³
Magnetization: 16.0000 μB (797.0000 up, 781.0000 down)
Absolute magnetization: 73.5625 μB (∫|ρ↑−ρ↓|, with the PAW one-centre terms)
E sigma→0 (E₀):  -494672.435802 eV

Our DFT code, HSE06, polymorph S24, a rival (ddddddddduduuduudu in 100/010/002), run in supercell 100/010/002
Crystal: 120 atoms, lattice volume = 2973.746 Å³
Magnetization: -25.0000 μB (776.5000 up, 801.5000 down)
Absolute magnetization: 73.3503 μB (∫|ρ↑−ρ↓|, with the PAW one-centre terms)
E sigma→0 (E₀):  -494672.259234 eV

Classical Monte Carlo on the fitted couplings, without anisotropy, polymorph S24. Those that aren't determined keep the damped fit's own values. The order parameter m is the root of the spins' share in their strongest wavevector, and the other columns are the largest cell's. χ is from the net moment's mean square with nothing subtracted, so in a cell with a net moment it grows with the cell
T (K)  m, 432 spins  m, 864 spins  m, 4320 spins  C (k_B a spin)  χ (μB/T a spin)  net moment / saturation  wavevector
3.37   0.735         0.917         0.668          1.19            409              0.331                    0 0 0.25
4.47   0.928         0.759         0.663          0.83            279              0.314                    0 0 0.25
5.53   0.828         0.739         0.791          1.11            304              0.364                    0 0 0.25
7.33   0.871         0.904         0.791          1.07            148              0.290                    0 0 0.25
9.73   0.797         0.913         0.733          1.14            360              0.526                    0 0 0.25
12     0.835         0.886         0.608          1.06            191              0.428                    0 0 0.25
16     0.774         0.761         0.716          1.00            35.9             0.209                    0 0 0.5
20     0.690         0.667         0.575          1.09            138              0.467                    0 0 0.25
26.2   0.662         0.620         0.607          1.15            48.6             0.302                    0 0 0.25
34.8   0.663         0.653         0.553          1.44            21.4             0.239                    0 0 0.25
46.1   0.554         0.485         0.431          1.25            10.7             0.190                    0 0 0.25
57.1   0.434         0.397         0.287          1.34            4.05             0.129                    0 0 0.25
75.7   0.313         0.241         0.134          1.07            0.509            0.052                    0 0 0.25
93.6   0.272         0.211         0.107          0.69            0.247            0.039                    0.083 0.9 0

Peaks in that Monte Carlo, polymorph S24
spins  peak of m's variance (K)  maximum of smoothed C (K)  its height (k_B a spin)
432    8.93                      49.5                       1.27
864    14.1                      43                         1.31
4320   10.83                     43                         1.30
peak of m's variance for 8 sets of couplings drawn from the fit's errors, each cooled through half as many temperatures, 432 spins (K): 8.21, 14.37, 19.57, 4.68, 22.48, 17.68, 35.34, 21.33
their standard deviation (K): 9.42
m at the lowest temperature (2 K), from the smallest cell to the largest: 0.840, 0.789, 0.724
the largest cell's strongest wavevector at the 21 temperatures below the peak: 0 0 0.25 at 20; 0 0 0 at 1
its highest m there: 0.854
m stays large well above the peak of its variance, so that peak may lie below the temperature at which the order is lost

The lowest order after its own relaxation in r²SCAN+U+D4, polymorph S24
state         atoms  volume (Å³ an atom)  space group  E (eV)         gap (eV)  moments (μB)
lowest order  60     24.797               P1           -247700.91234  0.0       Fe |m| 3.38 to 3.80 Se |m| 0.00 to 0.25



Our DFT code, the lowest of the runs with spin–orbit coupling, polymorph S24. Fully relativistic potentials give this energy a zero of its own.
r²SCAN+U gives a shell that isn't half full too little orbital moment, in an f shell by several times, so its orbital and total moments here are unreliable
Magnetization: |M| = 13.2503 μB,  M = (+9.3427, +9.3961, +0.0105) μB
E sigma→0 (E₀):  -247561.388026 eV
--- Hubbard shell moments (per corrected site; Tr N in electrons; μ in μ_B) ---
  shell 0 (Fe): Tr N=6.0650  μ_S=(+2.7562, +2.7564, -0.0006)  μ_L=(+0.0401, +0.0418, -0.0060)  μ=(+2.7963, +2.7982, -0.0066)
  shell 1 (Fe): Tr N=6.2695  μ_S=(-2.5962, -2.5949, +0.0010)  μ_L=(-0.0544, -0.0395, -0.0114)  μ=(-2.6506, -2.6344, -0.0104)
  shell 2 (Fe): Tr N=6.3252  μ_S=(+2.4675, +2.4687, +0.0010)  μ_L=(+0.0546, +0.0402, +0.0113)  μ=(+2.5221, +2.5089, +0.0123)
  shell 3 (Fe): Tr N=6.0780  μ_S=(+2.7448, +2.7447, +0.0001)  μ_L=(+0.0466, +0.0419, -0.0044)  μ=(+2.7914, +2.7866, -0.0044)
  shell 4 (Fe): Tr N=6.2865  μ_S=(-2.5613, -2.5605, -0.0002)  μ_L=(-0.0565, -0.0448, -0.0117)  μ=(-2.6179, -2.6052, -0.0119)
  (the other shells' lines are left out)

The calculations on polymorph S24 stopped here
The hybrid's relaxation didn't end.

### Limits

An order is the lowest only among the collinear ones that were tried, and on the one state of the open shells that they started from. Any temperature is for classical spins with fitted couplings. For an open f shell that isn't half filled, those leave out the shell's large anisotropy, and the temperature is no prediction.

## Charges and bonding of Fe3Si4Se12F in polymorph S24

It is one ordered structure, in space group P1.

Bader's analysis divides space at the surfaces across which the electron density has no gradient, so that each nucleus has a basin. The basins were found in the density of all electrons, rebuilt from the projector-augmented waves, with the weights of Yu and Trinkle in critic2. The smooth valence density was then added up in them, since a grid can't resolve the cusps at the nuclei.

The cell has 60 atoms, and these vectors in Å, which fix the axes x, y and z and all fractional coordinates: a₁ = (6.9940, -0.0027, -0.0008); a₂ = (-1.9196, 9.1274, 0.0001); a₃ = (-1.1970, -4.0439, 22.3615). The density is that of r²SCAN+rVV10 in VASP at 600 eV, on a 5×4×2 mesh of k-points, and is tabulated on a grid of 120×160×384 points. A Hubbard U − J of 2.6 eV on the d shell of Fe is added, as calculated in VASP for this composition, chosen within the range tried to match HSE06's moment, and the structure is kept as it was relaxed, without a U and with the relaxation's own spins. That relaxation ended with no gap. The spins are in the lowest collinear order that was found for a cell of 60 atoms, with opposed sublattices.

```
       N       E                     dE             d eps       ncg     rms          rms(c)
DAV:   1     0.880491710978E+04    0.88049E+04   -0.16904E+05 27312   0.216E+03
DAV:   2     0.156825315275E+04   -0.72367E+04   -0.69429E+04 33096   0.920E+02
DAV:   3    -0.251880023146E+03   -0.18201E+04   -0.16936E+04 47152   0.692E+02
DAV:   4    -0.724890715414E+03   -0.47301E+03   -0.43615E+03 47680   0.488E+02
DAV:   5    -0.858992148448E+03   -0.13410E+03   -0.12885E+03 47832   0.335E+02
DAV:   6    -0.900778233950E+03   -0.41786E+02   -0.40663E+02 47864   0.180E+02    0.711E+01
DAV:   7    -0.768252413330E+03    0.13253E+03   -0.53655E+02 46424   0.301E+02    0.434E+01
DAV:   8    -0.773814621677E+03   -0.55622E+01   -0.15874E+02 46144   0.199E+02    0.409E+01
DAV:   9    -0.774625775343E+03   -0.81115E+00   -0.39484E+01 47456   0.764E+01    0.308E+01
DAV:  10    -0.775733728431E+03   -0.11080E+01   -0.11363E+01 47368   0.291E+01    0.287E+01
DAV:  11    -0.777533424914E+03   -0.17997E+01   -0.68896E+00 47152   0.313E+01    0.209E+01
DAV:  12    -0.777813007673E+03   -0.27958E+00   -0.93263E+00 46736   0.444E+01    0.107E+01
DAV:  13    -0.778514399696E+03   -0.70139E+00   -0.44018E+00 45736   0.298E+01    0.760E+00
DAV:  14    -0.778718778673E+03   -0.20438E+00   -0.12927E+00 46528   0.188E+01    0.482E+00
DAV:  15    -0.778651479762E+03    0.67299E-01   -0.79233E-01 46936   0.139E+01    0.338E+00
DAV:  16    -0.778701729085E+03   -0.50249E-01   -0.24176E-01 47536   0.567E+00    0.225E+00
DAV:  17    -0.778726980108E+03   -0.25251E-01   -0.12122E-01 46880   0.427E+00    0.127E+00
DAV:  18    -0.778744887076E+03   -0.17907E-01   -0.90712E-02 45856   0.364E+00    0.704E-01
DAV:  19    -0.778756244984E+03   -0.11358E-01   -0.40835E-02 47688   0.205E+00    0.513E-01
DAV:  20    -0.778760565739E+03   -0.43208E-02   -0.18124E-02 47720   0.163E+00    0.374E-01
DAV:  21    -0.778764563869E+03   -0.39981E-02   -0.12043E-02 47544   0.100E+00    0.381E-01
DAV:  22    -0.778767269861E+03   -0.27060E-02   -0.70530E-03 47296   0.952E-01    0.363E-01
DAV:  23    -0.778769767518E+03   -0.24977E-02   -0.56178E-03 47600   0.860E-01    0.349E-01
DAV:  24    -0.778770704792E+03   -0.93727E-03   -0.20761E-03 46504   0.398E-01    0.340E-01
DAV:  25    -0.778770189483E+03    0.51531E-03   -0.64447E-04 37312   0.275E-01    0.341E-01
DAV:  26    -0.778770566657E+03   -0.37717E-03   -0.20065E-04 24840   0.175E-01    0.336E-01
DAV:  27    -0.778773612150E+03   -0.30455E-02   -0.51206E-03 41720   0.110E+00    0.299E-01
DAV:  28    -0.778779391420E+03   -0.57793E-02   -0.24298E-02 47528   0.198E+00    0.308E-01
DAV:  29    -0.778785855028E+03   -0.64636E-02   -0.36157E-02 47608   0.238E+00    0.334E-01
DAV:  30    -0.778788478074E+03   -0.26230E-02   -0.87054E-03 47768   0.884E-01    0.335E-01
DAV:  31    -0.778788084695E+03    0.39338E-03   -0.10584E-03 44248   0.342E-01    0.329E-01
DAV:  32    -0.778790899712E+03   -0.28150E-02   -0.70764E-03 44632   0.122E+00    0.293E-01
DAV:  33    -0.778794287624E+03   -0.33879E-02   -0.17423E-02 47520   0.179E+00    0.267E-01
DAV:  34    -0.778797381152E+03   -0.30935E-02   -0.25288E-02 47584   0.216E+00    0.261E-01
DAV:  35    -0.778798324117E+03   -0.94296E-03   -0.48714E-02 47104   0.347E+00    0.273E-01
DAV:  36    -0.778800092549E+03   -0.17684E-02   -0.16892E-02 47624   0.188E+00    0.166E-01
DAV:  37    -0.778800479094E+03   -0.38655E-03   -0.15107E-03 46768   0.410E-01    0.133E-01
DAV:  38    -0.778800913055E+03   -0.43396E-03   -0.55823E-04 36688   0.394E-01    0.105E-01
DAV:  39    -0.778801521503E+03   -0.60845E-03   -0.12258E-03 40272   0.588E-01    0.102E-01
DAV:  40    -0.778801401746E+03    0.11976E-03   -0.13085E-03 42496   0.688E-01    0.116E-01
DAV:  41    -0.778801533234E+03   -0.13149E-03   -0.31749E-04 35544   0.108E-01    0.113E-01
DAV:  42    -0.778801568961E+03   -0.35727E-04   -0.29702E-05 21032   0.649E-02    0.114E-01
DAV:  43    -0.778801564375E+03    0.45867E-05   -0.21637E-04 22680   0.216E-01    0.122E-01
DAV:  44    -0.778801365523E+03    0.19885E-03   -0.26621E-03 43904   0.665E-01    0.215E-01
DAV:  45    -0.778800948633E+03    0.41689E-03   -0.35345E-03 45720   0.754E-01    0.270E-01
DAV:  46    -0.778800583069E+03    0.36556E-03   -0.79115E-04 37240   0.372E-01    0.267E-01
DAV:  47    -0.778799615335E+03    0.96773E-03   -0.23752E-03 44152   0.782E-01    0.274E-01
DAV:  48    -0.778798305277E+03    0.13101E-02   -0.63021E-03 47016   0.120E+00    0.305E-01
DAV:  49    -0.778798290196E+03    0.15081E-04   -0.17826E-03 46272   0.365E-01    0.259E-01
DAV:  50    -0.778797926989E+03    0.36321E-03   -0.10392E-03 34280   0.514E-01    0.250E-01
DAV:  51    -0.778797884411E+03    0.42578E-04   -0.77332E-04 42968   0.267E-01    0.238E-01
DAV:  52    -0.778797456921E+03    0.42749E-03   -0.12388E-03 36064   0.559E-01    0.178E-01
DAV:  53    -0.778797270497E+03    0.18642E-03   -0.27255E-03 46624   0.659E-01    0.126E-01
DAV:  54    -0.778797254645E+03    0.15852E-04   -0.97989E-04 40152   0.371E-01    0.108E-01
DAV:  55    -0.778797343810E+03   -0.89165E-04   -0.43711E-04 38760   0.218E-01    0.778E-02
DAV:  56    -0.778797469920E+03   -0.12611E-03   -0.21311E-04 28976   0.257E-01    0.598E-02
DAV:  57    -0.778797490621E+03   -0.20701E-04   -0.22794E-04 27360   0.263E-01    0.522E-02
DAV:  58    -0.778797567457E+03   -0.76837E-04   -0.56441E-04 34048   0.323E-01    0.416E-02
DAV:  59    -0.778797642368E+03   -0.74910E-04   -0.13886E-03 38784   0.453E-01    0.459E-02
DAV:  60    -0.778797719791E+03   -0.77423E-04   -0.45501E-04 40016   0.129E-01    0.399E-02
DAV:  61    -0.778797720667E+03   -0.87611E-06   -0.40171E-05 23008   0.554E-02
   1 F= -.77879772E+03 E0= -.77878504E+03  d E =-.253670E-01  mag=     9.4177
```

This is critic2's table, with the atoms in order of atomic number. Volumes are in bohr³, each of 0.14818 Å³. The last column has the valence electrons in each basin, and the columns cp, ncp and mult, which label the sites, aren't used. Nor are Pop and Lap, the sums of the whole density and its Laplacian, which the cusps spoil.

```
* Integrated atomic properties
# Integrable properties 1 to 4
# Id   cp   ncp   Name  Z   mult     Volume            Pop             Lap          electrons
  1    1    1      F    9   --   1.30801609E+02  9.92025135E+00  1.52511836E-01  7.86377674E+00
  2    2    2      F    9   --   1.25928561E+02  9.86332473E+00  1.14068443E-01  7.86932314E+00
  3    3    3      F    9   --   1.27150060E+02  9.87598963E+00  2.30528875E-01  7.86794490E+00
  4    4    4      Si   14  --   5.85410883E+01  1.21381851E+01 -1.83646048E-01  1.90877120E+00
  5    5    5      Si   14  --   4.67438828E+01  1.17506583E+01 -1.01911746E+00  1.55169907E+00
  6    6    6      Si   14  --   5.86432047E+01  1.20445837E+01 -8.01359635E-02  1.90389785E+00
  7    7    7      Si   14  --   6.03946402E+01  1.17229977E+01  1.21073718E-01  1.94274668E+00
  8    8    8      Si   14  --   6.07550320E+01  1.19842123E+01 -1.13417918E-02  1.92155483E+00
  9    9    9      Si   14  --   6.56069206E+01  1.18069692E+01 -7.75531749E-01  2.00636670E+00
  10   10   10     Si   14  --   4.70698017E+01  1.14616967E+01  3.18881710E-02  1.54535710E+00
  11   11   11     Si   14  --   6.06471929E+01  1.18742067E+01 -4.13572310E-01  1.94642128E+00
  12   12   12     Si   14  --   6.55572554E+01  1.17710662E+01  2.02710885E-02  1.97228941E+00
  13   13   13     Si   14  --   4.67874421E+01  1.14826388E+01 -7.94308687E-01  1.54991618E+00
  14   14   14     Si   14  --   5.87720948E+01  1.22590262E+01 -5.05641073E-02  1.87669435E+00
  15   15   15     Si   14  --   6.03804091E+01  1.19273193E+01 -3.80307949E-02  1.94067583E+00
  16   16   16     Fe   26  --   7.36040123E+01  2.41826241E+01 -1.85646716E-02  1.49979702E+01
  17   17   17     Fe   26  --   8.00079900E+01  2.57090697E+01 -6.21362425E+00  1.48098472E+01
  18   18   18     Fe   26  --   7.18413434E+01  2.59543032E+01  3.58002596E-01  1.49189865E+01
  19   19   19     Fe   26  --   7.56730543E+01  2.39824972E+01  7.71699376E-01  1.49583027E+01
  20   20   20     Fe   26  --   8.16010033E+01  2.56709201E+01 -9.98421756E-01  1.49121501E+01
  21   21   21     Fe   26  --   7.23652109E+01  2.38804400E+01 -4.22991390E-02  1.49245419E+01
  22   22   22     Fe   26  --   7.39971528E+01  2.54569837E+01 -1.91903239E+00  1.50045374E+01
  23   23   23     Fe   26  --   7.96069685E+01  2.54101021E+01 -1.86188968E+00  1.48395084E+01
  24   24   24     Fe   26  --   7.22742224E+01  2.51020359E+01  7.17617931E-01  1.49065737E+01
  25   25   25     Se   34  --   2.30970409E+02  3.42887229E+01 -3.95100486E-03  7.05389216E+00
  26   26   26     Se   34  --   1.95529283E+02  3.71685253E+01  1.85961955E+00  6.68293265E+00
  27   27   27     Se   34  --   2.40423138E+02  3.79441409E+01 -4.24976103E-01  7.03113575E+00
  28   28   28     Se   34  --   2.38406064E+02  3.36331633E+01  1.27843204E+00  7.08818982E+00
  29   29   29     Se   34  --   1.96713617E+02  4.54464466E+01  4.44993251E+00  6.95022728E+00
  30   30   30     Se   34  --   2.13518107E+02  3.38104061E+01  3.18252875E-03  6.93953752E+00
  31   31   31     Se   34  --   2.43251045E+02  3.52509415E+01 -2.20134102E-02  7.06291946E+00
  32   32   32     Se   34  --   1.90735920E+02  3.32442115E+01  6.78858149E-02  6.64125804E+00
  33   33   33     Se   34  --   2.48699352E+02  3.42015638E+01 -2.26596208E-02  7.00490425E+00
  34   34   34     Se   34  --   1.92127132E+02  3.34120502E+01 -1.21273618E+00  6.66802697E+00
  35   35   35     Se   34  --   2.06009013E+02  3.42492715E+01 -1.73222713E-01  6.97533623E+00
  36   36   36     Se   34  --   2.41797615E+02  3.54685542E+01 -1.87224394E-01  7.04877089E+00
  37   37   37     Se   34  --   2.20265160E+02  3.38525707E+01 -2.50147145E-01  7.05608404E+00
  38   38   38     Se   34  --   1.92558219E+02  3.39044664E+01 -2.26580894E-01  6.60988977E+00
  39   39   39     Se   34  --   2.45964280E+02  3.38019240E+01  7.98588806E-02  7.02527473E+00
  40   40   40     Se   34  --   2.41988295E+02  3.36920420E+01  5.77726951E-01  7.05673157E+00
  41   41   41     Se   34  --   1.98576026E+02  3.36173222E+01  1.66679950E+00  6.94697387E+00
  42   42   42     Se   34  --   2.15955537E+02  3.34360653E+01 -1.39699375E-01  6.93622329E+00
  43   43   43     Se   34  --   2.55171236E+02  3.38420509E+01 -1.25895066E-01  7.05741234E+00
  44   44   44     Se   34  --   1.91285896E+02  3.34959018E+01  3.29282361E-01  6.65785511E+00
  45   45   45     Se   34  --   2.42969885E+02  3.37498220E+01 -6.19062770E-02  6.99142219E+00
  46   46   46     Se   34  --   1.92200650E+02  3.35580488E+01  9.96633274E-02  6.64484463E+00
  47   47   47     Se   34  --   2.06028162E+02  3.94396283E+01  1.09650433E+00  6.96366963E+00
  48   48   48     Se   34  --   2.22662900E+02  3.42558427E+01  1.96429094E-01  7.04935078E+00
  49   49   49     Se   34  --   1.94180862E+02  3.42154279E+01 -8.40401238E-01  6.68217801E+00
  50   50   50     Se   34  --   2.35437691E+02  3.46744736E+01  3.13037666E-01  7.03524110E+00
  51   51   51     Se   34  --   2.30807511E+02  3.39609049E+01  7.93952262E-01  7.05582923E+00
  52   52   52     Se   34  --   1.99301488E+02  3.40511530E+01  1.44385358E+00  6.94276436E+00
  53   53   53     Se   34  --   1.96570784E+02  3.37126694E+01  7.73531465E-02  6.81116419E+00
  54   54   54     Se   34  --   2.53436147E+02  3.47452868E+01 -4.26974801E-01  7.03176496E+00
  55   55   55     Se   34  --   1.92045735E+02  3.33717734E+01  4.53400027E-01  6.67455860E+00
  56   56   56     Se   34  --   2.34872304E+02  3.43036421E+01  2.77562274E-01  6.99741148E+00
  57   57   57     Se   34  --   1.91719306E+02  3.36029408E+01  9.74829854E-02  6.66550709E+00
  58   58   58     Se   34  --   2.04364385E+02  3.39874614E+01  4.86067188E-01  6.95619927E+00
  59   59   59     Se   34  --   2.34736900E+02  3.41385539E+01  1.79743578E-01  7.07173044E+00
  60   60   60     Se   34  --   2.46326585E+02  3.39494823E+01  1.93037407E-01  6.99293474E+00
------------------------------------------------------------------------------------------------
  Sum                            9.63235679E+03  1.64470955E+03  1.66523462E-11  4.29000000E+02
```

critic2 took 28.6 s, reading the grids included, with 16 threads (AMD EPYC).

The basins hold 429.000 of the cell's 429 valence electrons, and fill 1427.37 of its 1427.37 Å³. An atom's charge is the valence count that the calculation gives it, less the electrons N in its basin. Its radius is that of a sphere of the basin's volume.

The moments are sums of VASP's spin density in soft-edged spheres round the atoms, as large as can be without overlapping (radii Fe 1.08 Å, Se 1.02 Å). They miss the spin between the spheres, so they can lie below VASP's projected moments.

| Site | Atoms | Fractional position | Valence | N | Charge (e) | Volume (Å³) | Radius (Å) | Moment in a sphere (μB) |
| --- | --- | --- | --- | --- | --- | --- | --- | --- |
| Fe1 | 1 | 0.128 0.177 0.381 | 16 | 14.998 | +1.002 | 10.91 | 1.38 | +3.32 |
| Fe2 | 1 | 0.190 0.314 0.635 | 16 | 14.810 | +1.190 | 11.86 | 1.41 | -3.79 |
| Fe3 | 1 | 0.326 0.388 0.486 | 16 | 14.919 | +1.081 | 10.65 | 1.36 | +3.56 |
| Fe4 | 1 | 0.463 0.511 0.384 | 16 | 14.958 | +1.042 | 11.21 | 1.39 | +3.53 |
| Fe5 | 1 | 0.501 0.623 0.636 | 16 | 14.912 | +1.088 | 12.09 | 1.42 | -3.58 |
| Fe6 | 1 | 0.661 0.722 0.486 | 16 | 14.925 | +1.075 | 10.72 | 1.37 | +3.56 |
| Fe7 | 1 | 0.793 0.842 0.383 | 16 | 15.005 | +0.995 | 10.97 | 1.38 | +3.32 |
| Fe8 | 1 | 0.842 0.971 0.636 | 16 | 14.839 | +1.161 | 11.80 | 1.41 | -3.71 |
| Fe9 | 1 | 0.994 0.056 0.486 | 16 | 14.907 | +1.093 | 10.71 | 1.37 | +3.58 |
| Si1 | 1 | 0.775 0.225 0.032 | 4 | 1.909 | +2.091 | 8.67 | 1.27 | 0.00 |
| Si2 | 1 | 0.619 0.595 0.245 | 4 | 1.552 | +2.448 | 6.93 | 1.18 | 0.00 |
| Si3 | 1 | 0.267 0.436 0.929 | 4 | 1.904 | +2.096 | 8.69 | 1.28 | 0.00 |
| Si4 | 1 | 0.053 0.659 0.710 | 4 | 1.943 | +2.057 | 8.95 | 1.29 | 0.00 |
| Si5 | 1 | 0.143 0.558 0.045 | 4 | 1.922 | +2.078 | 9.00 | 1.29 | 0.00 |
| Si6 | 1 | 0.937 0.933 0.241 | 4 | 2.006 | +1.994 | 9.72 | 1.32 | 0.00 |
| Si7 | 1 | 0.596 0.769 0.928 | 4 | 1.545 | +2.455 | 6.98 | 1.19 | 0.00 |
| Si8 | 1 | 0.389 0.989 0.708 | 4 | 1.946 | +2.054 | 8.99 | 1.29 | 0.00 |
| Si9 | 1 | 0.554 0.892 0.087 | 4 | 1.972 | +2.028 | 9.71 | 1.32 | 0.00 |
| Si10 | 1 | 0.288 0.269 0.244 | 4 | 1.550 | +2.450 | 6.93 | 1.18 | 0.00 |
| Si11 | 1 | 0.927 0.100 0.925 | 4 | 1.877 | +2.123 | 8.71 | 1.28 | 0.00 |
| Si12 | 1 | 0.726 0.322 0.709 | 4 | 1.941 | +2.059 | 8.95 | 1.29 | 0.00 |
| Se1 | 1 | 0.008 0.090 0.022 | 6 | 7.054 | -1.054 | 34.23 | 2.01 | 0.00 |
| Se2 | 1 | 0.818 0.605 0.406 | 6 | 6.683 | -0.683 | 28.97 | 1.91 | +0.06 |
| Se3 | 1 | 0.984 0.480 0.768 | 6 | 7.031 | -1.031 | 35.63 | 2.04 | -0.03 |
| Se4 | 1 | 0.620 0.353 0.249 | 6 | 7.088 | -1.088 | 35.33 | 2.04 | +0.02 |
| Se5 | 1 | 0.134 0.562 0.617 | 6 | 6.950 | -0.950 | 29.15 | 1.91 | -0.08 |
| Se6 | 1 | 0.139 0.379 0.319 | 6 | 6.939 | -0.939 | 31.64 | 1.96 | +0.02 |
| Se7 | 1 | 0.498 0.538 0.872 | 6 | 7.063 | -1.063 | 36.05 | 2.05 | 0.00 |
| Se8 | 1 | 0.631 0.522 0.546 | 6 | 6.641 | -0.641 | 28.26 | 1.89 | -0.05 |
| Se9 | 1 | 0.887 0.450 0.094 | 6 | 7.005 | -1.005 | 36.85 | 2.06 | 0.00 |
| Se10 | 1 | 0.979 0.297 0.464 | 6 | 6.668 | -0.668 | 28.47 | 1.89 | +0.06 |
| Se11 | 1 | 0.801 0.776 0.702 | 6 | 6.975 | -0.975 | 30.53 | 1.94 | -0.09 |
| Se12 | 1 | 0.060 0.593 0.950 | 6 | 7.049 | -1.049 | 35.83 | 2.05 | 0.00 |
| Se13 | 1 | 0.366 0.416 0.024 | 6 | 7.056 | -1.056 | 32.64 | 1.98 | 0.00 |
| Se14 | 1 | 0.141 0.937 0.405 | 6 | 6.610 | -0.610 | 28.53 | 1.90 | -0.01 |
| Se15 | 1 | 0.313 0.815 0.768 | 6 | 7.025 | -1.025 | 36.45 | 2.06 | -0.03 |
| Se16 | 1 | 0.945 0.690 0.241 | 6 | 7.057 | -1.057 | 35.86 | 2.05 | +0.02 |
| Se17 | 1 | 0.471 0.889 0.616 | 6 | 6.947 | -0.947 | 29.43 | 1.92 | -0.07 |
| Se18 | 1 | 0.479 0.716 0.319 | 6 | 6.936 | -0.936 | 32.00 | 1.97 | +0.02 |
| Se19 | 1 | 0.831 0.865 0.870 | 6 | 7.057 | -1.057 | 37.81 | 2.08 | 0.00 |
| Se20 | 1 | 0.964 0.859 0.547 | 6 | 6.658 | -0.658 | 28.35 | 1.89 | -0.05 |
| Se21 | 1 | 0.252 0.778 0.111 | 6 | 6.991 | -0.991 | 36.00 | 2.05 | 0.00 |
| Se22 | 1 | 0.311 0.631 0.465 | 6 | 6.645 | -0.645 | 28.48 | 1.89 | +0.01 |
| Se23 | 1 | 0.143 0.112 0.701 | 6 | 6.964 | -0.964 | 30.53 | 1.94 | -0.11 |
| Se24 | 1 | 0.700 0.746 0.022 | 6 | 7.049 | -1.049 | 33.00 | 1.99 | 0.00 |
| Se25 | 1 | 0.474 0.264 0.407 | 6 | 6.682 | -0.682 | 28.77 | 1.90 | +0.07 |
| Se26 | 1 | 0.651 0.144 0.767 | 6 | 7.035 | -1.035 | 34.89 | 2.03 | -0.03 |
| Se27 | 1 | 0.271 0.023 0.245 | 6 | 7.056 | -1.056 | 34.20 | 2.01 | +0.02 |
| Se28 | 1 | 0.807 0.228 0.617 | 6 | 6.943 | -0.943 | 29.53 | 1.92 | -0.09 |
| Se29 | 1 | 0.812 0.046 0.324 | 6 | 6.811 | -0.811 | 29.13 | 1.91 | -0.04 |
| Se30 | 1 | 0.163 0.206 0.870 | 6 | 7.032 | -1.032 | 37.56 | 2.08 | 0.00 |
| Se31 | 1 | 0.300 0.190 0.546 | 6 | 6.675 | -0.675 | 28.46 | 1.89 | -0.03 |
| Se32 | 1 | 0.491 0.110 0.067 | 6 | 6.997 | -0.997 | 34.80 | 2.03 | 0.00 |
| Se33 | 1 | 0.646 0.963 0.464 | 6 | 6.665 | -0.665 | 28.41 | 1.89 | +0.06 |
| Se34 | 1 | 0.476 0.446 0.708 | 6 | 6.956 | -0.956 | 30.28 | 1.93 | -0.10 |
| Se35 | 1 | 0.690 0.234 0.935 | 6 | 7.072 | -1.072 | 34.78 | 2.03 | 0.00 |
| Se36 | 1 | 0.773 0.016 0.168 | 6 | 6.993 | -0.993 | 36.50 | 2.06 | -0.01 |
| F1 | 1 | 0.191 0.295 0.183 | 7 | 7.864 | -0.864 | 19.38 | 1.67 | 0.00 |
| F2 | 1 | 0.432 0.865 0.932 | 7 | 7.869 | -0.869 | 18.66 | 1.65 | 0.00 |
| F3 | 1 | 0.503 0.600 0.183 | 7 | 7.868 | -0.868 | 18.84 | 1.65 | 0.00 |

For an error bar the charges were found again in r²SCAN+U with lighter settings: 500 eV, a 2×1×1 mesh, a grid of 96×144×320 points and no rVV10.

```
* Integrated atomic properties
# Integrable properties 1 to 4
# Id   cp   ncp   Name  Z   mult     Volume            Pop             Lap          electrons
  1    1    1      F    9   --   1.30907924E+02  9.79292161E+00  8.37606725E-02  7.86278761E+00
  2    2    2      F    9   --   1.26104387E+02  9.82446836E+00  2.90098826E-01  7.86690156E+00
  3    3    3      F    9   --   1.27154091E+02  9.80761429E+00 -8.41461415E-01  7.86607075E+00
  4    4    4      Si   14  --   5.87428308E+01  1.16288344E+01  4.71653406E-01  1.91527870E+00
  5    5    5      Si   14  --   4.70626280E+01  1.12281893E+01  3.87275827E-01  1.56038799E+00
  6    6    6      Si   14  --   5.91020430E+01  1.16084323E+01  4.66617170E-02  1.91318964E+00
  7    7    7      Si   14  --   6.06631262E+01  1.29190681E+01 -2.86853347E-02  1.95078591E+00
  8    8    8      Si   14  --   6.08636431E+01  1.16425958E+01  1.44994140E-02  1.92712598E+00
  9    9    9      Si   14  --   6.58781190E+01  1.24101520E+01  2.22910669E-02  2.00900279E+00
  10   10   10     Si   14  --   4.74804170E+01  1.15850161E+01 -3.25382590E-01  1.55480954E+00
  11   11   11     Si   14  --   6.09429319E+01  1.16305368E+01 -1.49645377E-02  1.95562672E+00
  12   12   12     Si   14  --   6.58061129E+01  1.18540697E+01 -1.81346727E-02  1.98273181E+00
  13   13   13     Si   14  --   4.70395792E+01  1.13901000E+01  3.42565286E-01  1.55620925E+00
  14   14   14     Si   14  --   5.93516471E+01  1.20264765E+01 -2.18461884E-01  1.88866305E+00
  15   15   15     Si   14  --   6.07321712E+01  1.17039614E+01  7.65058540E-02  1.95069310E+00
  16   16   16     Fe   26  --   7.33710868E+01  2.43929263E+01  7.74026228E-02  1.49874975E+01
  17   17   17     Fe   26  --   8.00839830E+01  2.46083078E+01 -7.45583271E-01  1.48150966E+01
  18   18   18     Fe   26  --   7.16720403E+01  2.42667524E+01 -1.93191449E+00  1.49125142E+01
  19   19   19     Fe   26  --   7.55684491E+01  2.39356235E+01 -9.62634374E-01  1.49528007E+01
  20   20   20     Fe   26  --   7.98530714E+01  2.40488540E+01 -1.21285901E+00  1.48116103E+01
  21   21   21     Fe   26  --   7.20785230E+01  2.36328177E+01 -6.08785477E-01  1.49115586E+01
  22   22   22     Fe   26  --   7.37673328E+01  2.43002382E+01  3.52259862E-01  1.49920748E+01
  23   23   23     Fe   26  --   7.91457388E+01  2.39737111E+01 -4.55818416E-01  1.48107885E+01
  24   24   24     Fe   26  --   7.20348406E+01  2.37647688E+01 -6.47945304E-03  1.48920012E+01
  25   25   25     Se   34  --   2.30398110E+02  4.21144356E+01 -1.04988134E+00  7.04523886E+00
  26   26   26     Se   34  --   1.95551272E+02  3.35328683E+01  4.87284870E-01  6.68462292E+00
  27   27   27     Se   34  --   2.40246240E+02  3.38895551E+01  4.44700642E-01  7.02756789E+00
  28   28   28     Se   34  --   2.38728462E+02  3.36177155E+01  1.03905372E+00  7.09022613E+00
  29   29   29     Se   34  --   1.95829420E+02  3.41350062E+01 -1.27318234E-01  6.93761860E+00
  30   30   30     Se   34  --   2.13434258E+02  3.35720813E+01  3.24790512E-01  6.94130014E+00
  31   31   31     Se   34  --   2.43358319E+02  3.41599861E+01  3.43487292E-02  7.06248947E+00
  32   32   32     Se   34  --   1.92446245E+02  3.31113658E+01 -1.07655110E-01  6.69378702E+00
  33   33   33     Se   34  --   2.48539795E+02  3.62025496E+01  1.95538275E-02  6.99664947E+00
  34   34   34     Se   34  --   1.92614941E+02  3.34779431E+01 -2.74326307E-01  6.68351163E+00
  35   35   35     Se   34  --   2.05253790E+02  3.39646743E+01 -2.83266965E-01  6.96857330E+00
  36   36   36     Se   34  --   2.41259943E+02  3.46342535E+01 -5.40639534E-02  7.04604588E+00
  37   37   37     Se   34  --   2.20076090E+02  3.75372013E+01  9.43159456E-01  7.05133926E+00
  38   38   38     Se   34  --   1.92664518E+02  3.30438240E+01  2.40383365E-01  6.61845962E+00
  39   39   39     Se   34  --   2.45709472E+02  3.54808133E+01  2.00268791E-01  7.02061433E+00
  40   40   40     Se   34  --   2.42355619E+02  3.41164381E+01  4.89015846E-02  7.06016460E+00
  41   41   41     Se   34  --   1.97768809E+02  3.49810007E+01  1.81178378E+00  6.93496320E+00
  42   42   42     Se   34  --   2.15880081E+02  5.39947717E+01 -1.23850577E+00  6.93726238E+00
  43   43   43     Se   34  --   2.55702878E+02  3.35781981E+01 -4.07800457E-02  7.05741970E+00
  44   44   44     Se   34  --   1.91931554E+02  3.33697066E+01  2.43940979E-01  6.68323333E+00
  45   45   45     Se   34  --   2.42866057E+02  3.39915466E+01  6.42086454E-01  6.98700536E+00
  46   46   46     Se   34  --   1.93430133E+02  3.81952948E+01  1.77270444E+00  6.68423617E+00
  47   47   47     Se   34  --   2.06132742E+02  3.40998351E+01  2.12578486E-01  6.97106086E+00
  48   48   48     Se   34  --   2.22740758E+02  3.48807629E+01  6.53063110E-03  7.04363542E+00
  49   49   49     Se   34  --   1.94258320E+02  3.34471836E+01 -3.99881582E-01  6.68504477E+00
  50   50   50     Se   34  --   2.35294985E+02  3.34307460E+01  2.80770888E-02  7.02915812E+00
  51   51   51     Se   34  --   2.30938068E+02  3.36859359E+01 -9.06791636E-02  7.05589465E+00
  52   52   52     Se   34  --   1.99060051E+02  3.33632144E+01  4.59005708E-01  6.94095111E+00
  53   53   53     Se   34  --   1.96594737E+02  3.34689597E+01 -1.85948916E-01  6.81438107E+00
  54   54   54     Se   34  --   2.53258309E+02  3.35792281E+01 -2.55311077E-01  7.03232673E+00
  55   55   55     Se   34  --   1.92264239E+02  3.32175611E+01 -1.73978065E-01  6.68520663E+00
  56   56   56     Se   34  --   2.34812027E+02  3.39026866E+01  2.52687267E-01  6.99578098E+00
  57   57   57     Se   34  --   1.92006610E+02  3.36560932E+01  4.91907009E-01  6.67724884E+00
  58   58   58     Se   34  --   2.03958192E+02  3.35419198E+01  2.94614050E-01  6.95728900E+00
  59   59   59     Se   34  --   2.34388395E+02  3.44688221E+01 -2.17914108E-01  7.06561277E+00
  60   60   60     Se   34  --   2.45196635E+02  3.47472772E+01 -2.92660368E-01  6.98788137E+00
------------------------------------------------------------------------------------------------
  Sum                            9.63235679E+03  1.64616789E+03 -6.57551791E-12  4.29000008E+02
```

critic2 took 17.3 s, reading the grids included, with 16 threads (Intel(R) Xeon(R) Processor @ 2.80GHz).

The error bar is the size of the change in each element's mean. It covers the settings, but neither the functional nor the choice of how to divide space.

| Element | First run (e) | Lighter settings (e) | ± |
| --- | --- | --- | --- |
| Fe | +1.081 | +1.102 | 0.021 |
| Si | +2.161 | +2.153 | 0.008 |
| Se | -0.918 | -0.921 | 0.003 |
| F | -0.867 | -0.865 | 0.002 |

Hirshfeld's rule divides space otherwise. It shares the density at each point among the atoms in proportion to their free, neutral densities, and usually gives smaller charges. Here it was applied to the smooth valence density of the first run.

```
* Integrated atomic properties
# Integrable properties 1 to 4
# Id   cp   ncp   Name  Z   mult     Volume            Pop             Lap          electrons
  1    1    1      F    9   --   8.77901896E+01  9.22856049E+00 -2.21838117E+00  7.16264645E+00
  2    2    2      F    9   --   8.66474175E+01  9.16067683E+00 -2.24711355E+00  7.15695997E+00
  3    3    3      F    9   --   8.34465517E+01  9.17931110E+00 -2.26290424E+00  7.16189878E+00
  4    4    4      Si   14  --   1.35833312E+02  1.40674132E+01  1.83457482E+00  3.80129876E+00
  5    5    5      Si   14  --   1.46522719E+02  1.39431022E+01  3.39797921E+00  3.72516257E+00
  6    6    6      Si   14  --   1.36129732E+02  1.39783167E+01  1.83211175E+00  3.80088071E+00
  7    7    7      Si   14  --   1.34427312E+02  1.36158122E+01  1.86012053E+00  3.80009914E+00
  8    8    8      Si   14  --   1.42791571E+02  1.38903534E+01  1.84583799E+00  3.79170649E+00
  9    9    9      Si   14  --   1.41630517E+02  1.36303304E+01  1.80090615E+00  3.79548523E+00
  10   10   10     Si   14  --   1.44843339E+02  1.36524318E+01  3.40782877E+00  3.71679135E+00
  11   11   11     Si   14  --   1.34574987E+02  1.37626598E+01  1.83257919E+00  3.79946346E+00
  12   12   12     Si   14  --   1.49273952E+02  1.36070878E+01  1.86570311E+00  3.77308803E+00
  13   13   13     Si   14  --   1.47471805E+02  1.36755202E+01  3.41651399E+00  3.72406647E+00
  14   14   14     Si   14  --   1.43856291E+02  1.42181348E+01  1.83797035E+00  3.79865083E+00
  15   15   15     Si   14  --   1.33877310E+02  1.38211983E+01  1.82902717E+00  3.79905302E+00
  16   16   16     Fe   26  --   1.13877646E+02  2.51115091E+01  5.88382068E-01  1.58585415E+01
  17   17   17     Fe   26  --   1.27949878E+02  2.67039132E+01  8.30770453E-01  1.57482692E+01
  18   18   18     Fe   26  --   1.12044570E+02  2.69120077E+01  5.69832792E-01  1.58049933E+01
  19   19   19     Fe   26  --   1.17641237E+02  2.49229292E+01  6.88475706E-01  1.58385305E+01
  20   20   20     Fe   26  --   1.27538279E+02  2.66388189E+01  7.85157727E-01  1.58229796E+01
  21   21   21     Fe   26  --   1.12933797E+02  2.48343435E+01  6.16247289E-01  1.58083218E+01
  22   22   22     Fe   26  --   1.14285828E+02  2.63796968E+01  5.67918246E-01  1.58588957E+01
  23   23   23     Fe   26  --   1.27781909E+02  2.64104935E+01  8.08544374E-01  1.57812761E+01
  24   24   24     Fe   26  --   1.13355261E+02  2.60673240E+01  6.07273227E-01  1.58010138E+01
  25   25   25     Se   34  --   1.97230705E+02  3.32893670E+01 -8.79148756E-01  6.07395108E+00
  26   26   26     Se   34  --   1.69819833E+02  3.65739607E+01 -3.78351091E-01  6.13125781E+00
  27   27   27     Se   34  --   2.00021298E+02  3.69837856E+01 -9.52873643E-01  6.08900582E+00
  28   28   28     Se   34  --   1.97145052E+02  3.26122506E+01 -8.82796085E-01  6.08683501E+00
  29   29   29     Se   34  --   1.62911223E+02  4.45853928E+01 -8.46214617E-01  6.12057993E+00
  30   30   30     Se   34  --   1.77728805E+02  3.29568518E+01 -7.19048326E-01  6.11567589E+00
  31   31   31     Se   34  --   2.02400830E+02  3.42721600E+01 -8.97056529E-01  6.10274725E+00
  32   32   32     Se   34  --   1.64671911E+02  3.26738703E+01 -3.83323149E-01  6.11140109E+00
  33   33   33     Se   34  --   2.08057462E+02  3.32824988E+01 -8.52581118E-01  6.10331651E+00
  34   34   34     Se   34  --   1.67111909E+02  3.28304778E+01 -3.26837916E-01  6.13027360E+00
  35   35   35     Se   34  --   1.68097184E+02  3.33919591E+01 -7.81650672E-01  6.14901380E+00
  36   36   36     Se   34  --   2.03699845E+02  3.44938792E+01 -8.71315943E-01  6.09263551E+00
  37   37   37     Se   34  --   1.85012763E+02  3.28585808E+01 -8.99773136E-01  6.08127021E+00
  38   38   38     Se   34  --   1.69173783E+02  3.33437312E+01 -3.00436536E-01  6.09340641E+00
  39   39   39     Se   34  --   2.05843588E+02  3.28418489E+01 -9.05711730E-01  6.08349354E+00
  40   40   40     Se   34  --   2.00709412E+02  3.26909413E+01 -9.10034519E-01  6.07469086E+00
  41   41   41     Se   34  --   1.64306685E+02  3.27704919E+01 -7.87524342E-01  6.12827639E+00
  42   42   42     Se   34  --   1.79828314E+02  3.25809292E+01 -7.16336659E-01  6.11091456E+00
  43   43   43     Se   34  --   2.11429038E+02  3.28679988E+01 -8.83142782E-01  6.10189213E+00
  44   44   44     Se   34  --   1.64620520E+02  3.29172654E+01 -3.90895242E-01  6.12011594E+00
  45   45   45     Se   34  --   2.01902265E+02  3.28446024E+01 -8.36689310E-01  6.10366502E+00
  46   46   46     Se   34  --   1.68057285E+02  3.29831449E+01 -3.20966963E-01  6.11296502E+00
  47   47   47     Se   34  --   1.68700118E+02  3.85912863E+01 -8.13700444E-01  6.14618148E+00
  48   48   48     Se   34  --   1.84103902E+02  3.32818144E+01 -9.20888200E-01  6.09428757E+00
  49   49   49     Se   34  --   1.68990414E+02  3.36210852E+01 -3.51433732E-01  6.13117404E+00
  50   50   50     Se   34  --   1.95506253E+02  3.37102014E+01 -9.40020532E-01  6.08931018E+00
  51   51   51     Se   34  --   1.91039033E+02  3.29713843E+01 -9.17889860E-01  6.08518619E+00
  52   52   52     Se   34  --   1.64935495E+02  3.31994766E+01 -7.96856155E-01  6.11895494E+00
  53   53   53     Se   34  --   1.68724530E+02  3.29434969E+01 -6.41088062E-01  6.07469368E+00
  54   54   54     Se   34  --   2.10795152E+02  3.37971188E+01 -9.05388867E-01  6.10154407E+00
  55   55   55     Se   34  --   1.64900707E+02  3.27815643E+01 -4.01125615E-01  6.12517502E+00
  56   56   56     Se   34  --   1.96351324E+02  3.33781932E+01 -8.42053956E-01  6.08976402E+00
  57   57   57     Se   34  --   1.67173038E+02  3.30220826E+01 -3.26216038E-01  6.12831503E+00
  58   58   58     Se   34  --   1.68213993E+02  3.31357064E+01 -7.40728251E-01  6.13702802E+00
  59   59   59     Se   34  --   1.97616769E+02  3.31519877E+01 -8.78020354E-01  6.10401929E+00
  60   60   60     Se   34  --   1.99000942E+02  3.30662224E+01 -8.97236827E-01  6.12691005E+00
------------------------------------------------------------------------------------------------
  Sum                            9.63235679E+03  1.64470955E+03  4.79620343E-10  4.29000000E+02
```

critic2 took 29.6 s, reading the grids included, with 16 threads (AMD EPYC).

| Element | Valence | Mean N | Hirshfeld charge (e) | Bader charge (e) |
| --- | --- | --- | --- | --- |
| Fe | 16 | 15.814 | +0.186 | +1.081 |
| Si | 4 | 3.777 | +0.223 | +2.161 |
| Se | 6 | 6.108 | -0.108 | -0.918 |
| F | 7 | 7.160 | -0.161 | -0.867 |

The nominal charges are oxidation states that were assumed with the composition, and not calculated, so they need not be this structure's. Against them the mean Bader charges are Fe +1.08 for +3 (36%), Si +2.16 for +4 (54%), Se -0.92 for -2 (46%) and F -0.87 for -1 (87%).

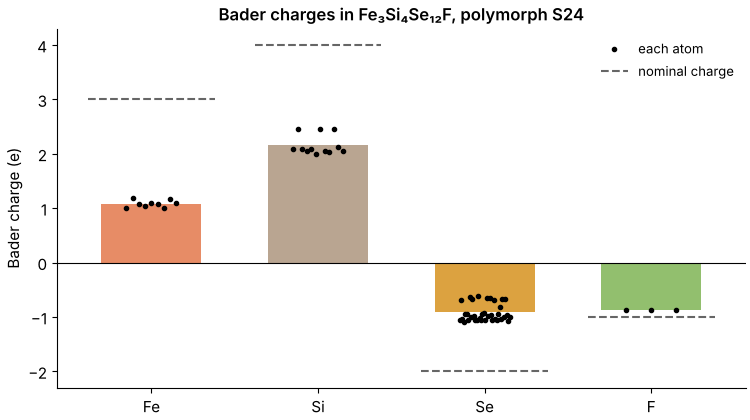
The Bader charge of each atom (dots) and each element's mean (bars), with the assumed nominal charges (dashed).

Neighbours are pairs with no third atom in the sphere that they span, and within 1.2 times either atom's nearest distance, with each distance scaled by the two covalent radii. A contact with under a fifth of the density of the densest one between the same elements is left out, as is one whose line dips twice. Along each pair's straight line the density of all electrons was interpolated, and its least value found. That lies close to the bond critical point of an unbent bond. It is low where closed shells touch, and higher where electrons are shared. Its place divides the distance into two radii.

| Pair | Distance (Å) | In the cell | Least density (e/Å³) | First radius (Å) | Second radius (Å) |
| --- | --- | --- | --- | --- | --- |
| Si7–F2 | 1.590 | 1 | 1.052 | 0.67 | 0.92 |
| Si10–F1 | 1.594 | 1 | 1.040 | 0.67 | 0.92 |
| Si2–F3 | 1.596 | 1 | 1.034 | 0.67 | 0.93 |
| Si1–Se1 | 2.258 | 1 | 0.651 | 0.81 | 1.45 |
| Si2–Se18 | 2.261 | 1 | 0.671 | 0.84 | 1.42 |
| Si10–Se6 | 2.263 | 1 | 0.671 | 0.84 | 1.43 |
| Si5–Se13 | 2.267 | 1 | 0.640 | 0.82 | 1.45 |
| Si4–Se11 | 2.269 | 1 | 0.644 | 0.84 | 1.43 |
| Si11–Se35 | 2.269 | 1 | 0.640 | 0.82 | 1.45 |
| Si7–Se7 | 2.270 | 1 | 0.653 | 0.82 | 1.45 |
| Si11–Se1 | 2.271 | 1 | 0.640 | 0.82 | 1.45 |
| Si2–Se4 | 2.272 | 1 | 0.650 | 0.82 | 1.45 |
| Si8–Se23 | 2.272 | 1 | 0.637 | 0.82 | 1.45 |
| Si9–Se24 | 2.272 | 1 | 0.638 | 0.84 | 1.43 |
| Si10–Se27 | 2.273 | 1 | 0.647 | 0.82 | 1.45 |
| Si3–Se13 | 2.277 | 1 | 0.634 | 0.82 | 1.46 |
| Si3–Se12 | 2.277 | 1 | 0.638 | 0.82 | 1.46 |
| Si12–Se28 | 2.278 | 1 | 0.638 | 0.84 | 1.44 |
| Si6–Se16 | 2.279 | 1 | 0.630 | 0.82 | 1.46 |
| Si9–Se32 | 2.279 | 1 | 0.635 | 0.84 | 1.44 |
| Si2–Se16 | 2.280 | 1 | 0.640 | 0.82 | 1.46 |
| Si7–Se19 | 2.280 | 1 | 0.644 | 0.82 | 1.46 |
| Si12–Se34 | 2.282 | 1 | 0.629 | 0.84 | 1.44 |
| Si1–Se35 | 2.283 | 1 | 0.630 | 0.82 | 1.46 |
| Si10–Se4 | 2.283 | 1 | 0.638 | 0.82 | 1.46 |
| Si7–Se24 | 2.284 | 1 | 0.634 | 0.82 | 1.46 |
| Si11–Se19 | 2.284 | 1 | 0.627 | 0.82 | 1.46 |
| Si8–Se17 | 2.285 | 1 | 0.634 | 0.85 | 1.44 |
| Si5–Se12 | 2.287 | 1 | 0.628 | 0.82 | 1.46 |
| Si11–Se30 | 2.288 | 1 | 0.626 | 0.82 | 1.46 |
| Si4–Se15 | 2.289 | 1 | 0.624 | 0.82 | 1.46 |
| Si3–Se7 | 2.290 | 1 | 0.623 | 0.82 | 1.47 |
| Si6–Se36 | 2.291 | 1 | 0.617 | 0.85 | 1.44 |
| Si12–Se26 | 2.292 | 1 | 0.621 | 0.83 | 1.47 |
| Si3–Se30 | 2.293 | 1 | 0.622 | 0.83 | 1.47 |
| Si4–Se5 | 2.294 | 1 | 0.621 | 0.85 | 1.45 |
| Si1–Se9 | 2.295 | 1 | 0.623 | 0.85 | 1.45 |
| Si4–Se3 | 2.295 | 1 | 0.617 | 0.83 | 1.47 |
| Si8–Se15 | 2.296 | 1 | 0.617 | 0.83 | 1.47 |
| Si12–Se3 | 2.296 | 1 | 0.618 | 0.83 | 1.47 |
| Si5–Se21 | 2.297 | 1 | 0.618 | 0.85 | 1.45 |
| Si8–Se26 | 2.298 | 1 | 0.614 | 0.83 | 1.47 |
| Si1–Se32 | 2.304 | 1 | 0.615 | 0.85 | 1.45 |
| Si9–Se21 | 2.304 | 1 | 0.612 | 0.85 | 1.45 |
| Si5–Se9 | 2.306 | 1 | 0.613 | 0.85 | 1.45 |
| Si6–Se27 | 2.307 | 1 | 0.608 | 0.85 | 1.45 |
| Si6–Se29 | 2.308 | 1 | 0.622 | 0.85 | 1.45 |
| Si9–Se36 | 2.321 | 1 | 0.564 | 0.86 | 1.46 |
| Fe3–Se25 | 2.386 | 1 | 0.516 | 1.07 | 1.31 |
| Fe6–Se2 | 2.392 | 1 | 0.505 | 1.08 | 1.32 |
| Fe3–Se10 | 2.393 | 1 | 0.516 | 1.10 | 1.29 |
| Fe9–Se14 | 2.394 | 1 | 0.504 | 1.08 | 1.32 |
| Fe1–Se25 | 2.396 | 1 | 0.505 | 1.10 | 1.29 |
| Fe7–Se2 | 2.397 | 1 | 0.504 | 1.10 | 1.29 |
| Fe6–Se33 | 2.401 | 1 | 0.509 | 1.10 | 1.30 |
| Fe7–Se14 | 2.404 | 1 | 0.495 | 1.08 | 1.32 |
| Fe1–Se14 | 2.405 | 1 | 0.493 | 1.08 | 1.32 |
| Fe4–Se22 | 2.405 | 1 | 0.461 | 1.08 | 1.32 |
| Fe9–Se10 | 2.406 | 1 | 0.503 | 1.11 | 1.30 |
| Fe7–Se33 | 2.408 | 1 | 0.459 | 1.08 | 1.32 |
| Fe8–Se20 | 2.409 | 1 | 0.490 | 1.08 | 1.32 |
| Fe9–Se33 | 2.409 | 1 | 0.499 | 1.11 | 1.30 |
| Fe3–Se22 | 2.411 | 1 | 0.495 | 1.11 | 1.30 |
| Fe1–Se10 | 2.415 | 1 | 0.452 | 1.09 | 1.33 |
| Fe5–Se8 | 2.418 | 1 | 0.466 | 1.06 | 1.35 |
| Fe6–Se22 | 2.418 | 1 | 0.490 | 1.11 | 1.31 |
| Fe2–Se31 | 2.420 | 1 | 0.498 | 1.09 | 1.33 |
| Fe3–Se31 | 2.444 | 1 | 0.473 | 1.12 | 1.32 |
| Fe3–Se8 | 2.446 | 1 | 0.472 | 1.13 | 1.32 |
| Fe4–Se25 | 2.449 | 1 | 0.453 | 1.10 | 1.35 |
| Fe9–Se20 | 2.449 | 1 | 0.467 | 1.13 | 1.32 |
| Fe9–Se31 | 2.451 | 1 | 0.465 | 1.10 | 1.35 |
| Fe6–Se20 | 2.453 | 1 | 0.463 | 1.10 | 1.35 |
| Fe4–Se2 | 2.454 | 1 | 0.448 | 1.10 | 1.35 |
| Fe6–Se8 | 2.462 | 1 | 0.456 | 1.13 | 1.33 |
| Fe1–Se29 | 2.481 | 1 | 0.429 | 1.12 | 1.36 |
| Fe7–Se29 | 2.483 | 1 | 0.425 | 1.12 | 1.37 |
| Fe2–Se34 | 2.490 | 1 | 0.429 | 1.12 | 1.37 |
| Fe5–Se34 | 2.497 | 1 | 0.407 | 1.12 | 1.37 |
| Fe8–Se23 | 2.503 | 1 | 0.411 | 1.13 | 1.38 |
| Fe5–Se5 | 2.506 | 1 | 0.404 | 1.10 | 1.40 |
| Fe8–Se11 | 2.519 | 1 | 0.398 | 1.13 | 1.39 |
| Fe7–Se18 | 2.520 | 1 | 0.397 | 1.11 | 1.41 |
| Fe1–Se6 | 2.523 | 1 | 0.394 | 1.11 | 1.41 |
| Fe2–Se5 | 2.523 | 1 | 0.409 | 1.14 | 1.39 |
| Fe5–Se11 | 2.534 | 1 | 0.381 | 1.11 | 1.42 |
| Fe8–Se17 | 2.536 | 1 | 0.393 | 1.12 | 1.42 |
| Fe2–Se23 | 2.560 | 1 | 0.375 | 1.15 | 1.41 |
| Fe8–Se28 | 2.565 | 1 | 0.372 | 1.13 | 1.44 |
| Fe4–Se6 | 2.595 | 1 | 0.340 | 1.14 | 1.45 |
| Fe4–Se18 | 2.596 | 1 | 0.340 | 1.14 | 1.45 |
| Fe2–Se28 | 2.624 | 1 | 0.343 | 1.15 | 1.47 |
| Fe5–Se17 | 2.633 | 1 | 0.319 | 1.16 | 1.47 |
| Fe4–Fe6 | 2.866 | 1 | 0.212 | 1.46 | 1.40 |
| Fe3–Fe4 | 2.873 | 1 | 0.208 | 1.41 | 1.47 |
| Fe6–Fe7 | 2.878 | 1 | 0.210 | 1.41 | 1.47 |
| Fe7–Fe9 | 2.914 | 1 | 0.203 | 1.49 | 1.43 |
| Fe1–Fe3 | 2.917 | 1 | 0.202 | 1.49 | 1.43 |
| Fe1–Fe9 | 2.925 | 1 | 0.203 | 1.49 | 1.43 |

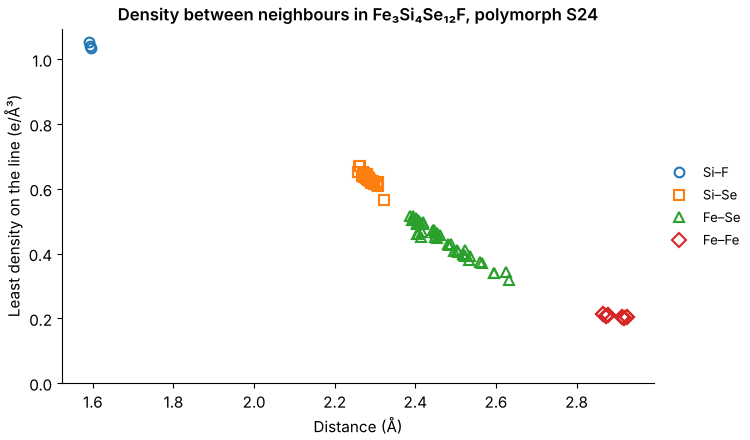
The least electron density on the straight line between each pair of neighbours, against their distance.

This is the density in e/Å³ along the densest contact of each pair of elements, against the share of the way from the first atom to the second.

| Share | Si–F, 1.59 Å | Si–Se, 2.26 Å | Fe–Se, 2.39 Å | Fe–Fe, 2.87 Å |
| --- | --- | --- | --- | --- |
| 0.15 | 37.1 | 12.3 | 19.8 | 13.2 |
| 0.20 | 15.7 | 3.37 | 9.2 | 4.69 |
| 0.25 | 6.31 | 1.2 | 3.8 | 1.68 |
| 0.30 | 2.69 | 0.743 | 1.66 | 0.712 |
| 0.35 | 1.42 | 0.673 | 0.866 | 0.387 |
| 0.40 | 1.07 | 0.677 | 0.589 | 0.271 |
| 0.45 | 1.09 | 0.701 | 0.517 | 0.227 |
| 0.50 | 1.29 | 0.747 | 0.541 | 0.213 |
| 0.55 | 1.64 | 0.823 | 0.624 | 0.22 |
| 0.60 | 2.19 | 0.938 | 0.762 | 0.254 |
| 0.65 | 3.02 | 1.13 | 0.967 | 0.354 |
| 0.70 | 4.26 | 1.56 | 1.34 | 0.65 |
| 0.75 | 6.05 | 3.05 | 2.41 | 1.57 |
| 0.80 | 8.42 | 9.21 | 6.93 | 4.48 |
| 0.85 | 11.6 | 33.2 | 26.6 | 12.8 |

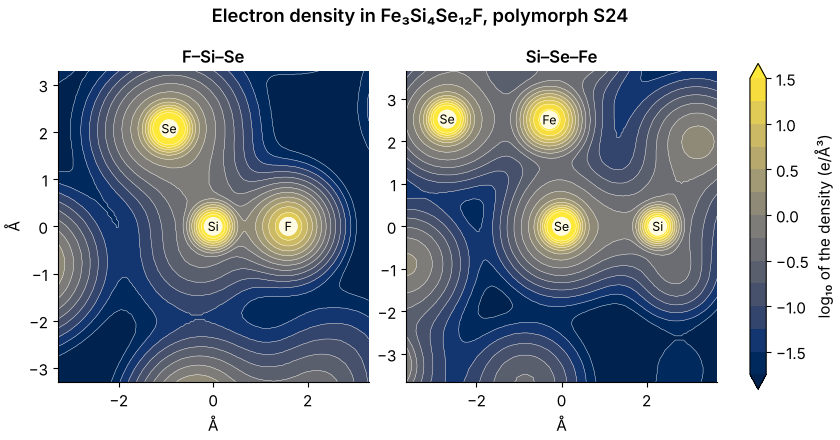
The density of all electrons in planes through F–Si–Se and Si–Se–Fe, with contours a quarter of a decade apart. Atoms within 0.35 Å of a plane are labelled.

The electron localisation function, ELF, is near 1 where electrons pair, 0.5 in a uniform gas, and near 0 between closed shells. It was found from the smooth valence orbitals, as the mean of the two spins', on a grid of 42×56×140 points, so it is only qualitative near a nucleus, and means nothing inside the cores. These are its values along the same lines.

| Share | Si–F | Si–Se | Fe–Se | Fe–Fe |
| --- | --- | --- | --- | --- |
| 0.25 | 0.25 | 0.80 | 0.53 | 0.40 |
| 0.30 | 0.41 | 0.88 | 0.35 | 0.24 |
| 0.35 | 0.57 | 0.91 | 0.23 | 0.19 |
| 0.40 | 0.68 | 0.91 | 0.26 | 0.23 |
| 0.45 | 0.74 | 0.91 | 0.42 | 0.28 |
| 0.50 | 0.78 | 0.89 | 0.60 | 0.29 |
| 0.55 | 0.81 | 0.87 | 0.74 | 0.25 |
| 0.60 | 0.82 | 0.85 | 0.82 | 0.18 |
| 0.65 | 0.81 | 0.81 | 0.83 | 0.14 |
| 0.70 | 0.79 | 0.76 | 0.81 | 0.17 |
| 0.75 | 0.73 | 0.68 | 0.77 | 0.34 |

| Pair | Mean ELF where the density is least |
| --- | --- |
| Si–F | 0.71 |
| Si–Se | 0.89 |
| Fe–Se | 0.39 |
| Fe–Fe | 0.27 |

Only the outer shell of Si counts in this ELF, which raises it beside that element even where a bond is ionic. A high value there doesn't show covalent bonding.

Its maxima above 0.6 that lie over 0.45 Å from every nucleus mark bonding pairs, lone pairs, or the closed outer shell of an anion or a cation. One this close to a heavy atom can lie inside its core. In a void with almost no density the function is unreliable. Those over 0.5 Å beyond the nearest atom's covalent radius aren't listed. This is the highest beside each site.

| Nearest site | ELF | Fractional position | Distance (Å) | Next nearest | Its distance (Å) |
| --- | --- | --- | --- | --- | --- |
| Se32 | 0.94 | 0.405 0.089 0.036 | 0.88 | Si1 | 2.65 |
| Se19 | 0.94 | 0.929 0.821 0.871 | 0.87 | Si11 | 2.69 |
| Se15 | 0.94 | 0.262 0.857 0.800 | 0.89 | Si4 | 2.67 |
| Se9 | 0.94 | 0.786 0.500 0.093 | 0.93 | Si1 | 2.69 |
| Se21 | 0.94 | 0.262 0.750 0.150 | 0.96 | F3 | 2.56 |
| Se30 | 0.94 | 0.262 0.161 0.871 | 0.88 | Si3 | 2.68 |
| Se24 | 0.94 | 0.833 0.786 0.029 | 0.92 | Si9 | 2.68 |
| Se7 | 0.94 | 0.595 0.500 0.871 | 0.83 | Si7 | 2.62 |
| Se3 | 0.94 | 0.929 0.518 0.800 | 0.89 | Si12 | 2.66 |
| Se4 | 0.94 | 0.667 0.339 0.286 | 0.92 | Si10 | 2.68 |
| Se26 | 0.94 | 0.595 0.179 0.800 | 0.90 | Si8 | 2.65 |
| Se12 | 0.94 | 0.929 0.554 0.936 | 0.94 | Si3 | 2.81 |
| Se35 | 0.94 | 0.738 0.321 0.929 | 0.85 | Si11 | 2.66 |
| Se16 | 0.94 | 0.976 0.643 0.207 | 0.88 | Si2 | 2.66 |
| Se27 | 0.94 | 0.310 0.982 0.214 | 0.83 | Si6 | 2.67 |
| Se36 | 0.94 | 0.690 0.054 0.193 | 0.90 | Si6 | 2.54 |
| Se1 | 0.93 | 0.119 0.143 0.036 | 0.84 | Si1 | 2.67 |
| Se29 | 0.93 | 0.714 0.089 0.314 | 0.90 | Si6 | 2.79 |
| Se23 | 0.93 | 0.119 0.143 0.736 | 0.84 | Si8 | 2.64 |
| Se13 | 0.93 | 0.476 0.464 0.036 | 0.82 | Si5 | 2.66 |
| Se11 | 0.93 | 0.762 0.804 0.736 | 0.85 | Si4 | 2.70 |
| Se28 | 0.93 | 0.738 0.250 0.586 | 0.91 | Si12 | 2.78 |
| Se34 | 0.93 | 0.452 0.482 0.743 | 0.86 | Si12 | 2.73 |
| Se18 | 0.93 | 0.405 0.768 0.307 | 0.84 | Si2 | 2.71 |
| Se17 | 0.93 | 0.405 0.911 0.586 | 0.89 | Si8 | 2.77 |
| Se5 | 0.93 | 0.071 0.571 0.586 | 0.85 | Si4 | 2.82 |
| Se6 | 0.93 | 0.048 0.429 0.307 | 0.91 | Si10 | 2.77 |
| Se14 | 0.92 | 0.214 0.893 0.386 | 0.82 | Fe1 | 2.86 |
| Se8 | 0.92 | 0.714 0.464 0.536 | 0.89 | Fe3 | 2.79 |
| Se31 | 0.92 | 0.405 0.161 0.543 | 0.84 | Fe3 | 2.79 |
| Se20 | 0.92 | 0.048 0.804 0.536 | 0.88 | Fe6 | 2.78 |
| Se25 | 0.92 | 0.571 0.214 0.407 | 0.90 | Se10 | 2.96 |
| Se22 | 0.92 | 0.238 0.679 0.486 | 0.85 | Fe3 | 2.90 |
| Se2 | 0.92 | 0.905 0.554 0.400 | 0.85 | Se6 | 3.02 |
| Se33 | 0.91 | 0.571 0.018 0.479 | 0.84 | Fe9 | 2.90 |
| Si7 | 0.91 | 0.548 0.679 0.907 | 0.89 | Se7 | 1.39 |
| Si2 | 0.91 | 0.571 0.643 0.271 | 0.82 | Se18 | 1.44 |
| Se10 | 0.91 | 0.905 0.339 0.486 | 0.85 | Fe9 | 2.84 |
| Si10 | 0.91 | 0.238 0.321 0.271 | 0.86 | Se6 | 1.42 |
| Si1 | 0.90 | 0.667 0.179 0.050 | 0.94 | Se32 | 1.37 |
| Si5 | 0.90 | 0.190 0.643 0.071 | 0.90 | Se21 | 1.40 |
| Si3 | 0.90 | 0.214 0.339 0.907 | 0.95 | Se30 | 1.35 |
| Si11 | 0.90 | 0.024 0.143 0.907 | 0.87 | Se30 | 1.43 |
| Si9 | 0.90 | 0.429 0.839 0.093 | 0.94 | Se21 | 1.37 |
| Si8 | 0.90 | 0.286 0.036 0.700 | 0.94 | Se23 | 1.34 |
| Si12 | 0.90 | 0.762 0.286 0.671 | 0.93 | Se28 | 1.35 |
| Si6 | 0.90 | 0.881 0.964 0.271 | 0.86 | Se29 | 1.46 |
| Si4 | 0.90 | 0.024 0.589 0.736 | 0.95 | Se3 | 1.35 |
| F2 | 0.86 | 0.381 0.857 0.950 | 0.57 | Si7 | 1.91 |
| F1 | 0.86 | 0.238 0.304 0.164 | 0.56 | Si10 | 1.93 |
| F3 | 0.86 | 0.500 0.554 0.164 | 0.55 | Si2 | 1.91 |
| Fe4 | 0.68 | 0.452 0.464 0.371 | 0.47 | Se25 | 2.18 |

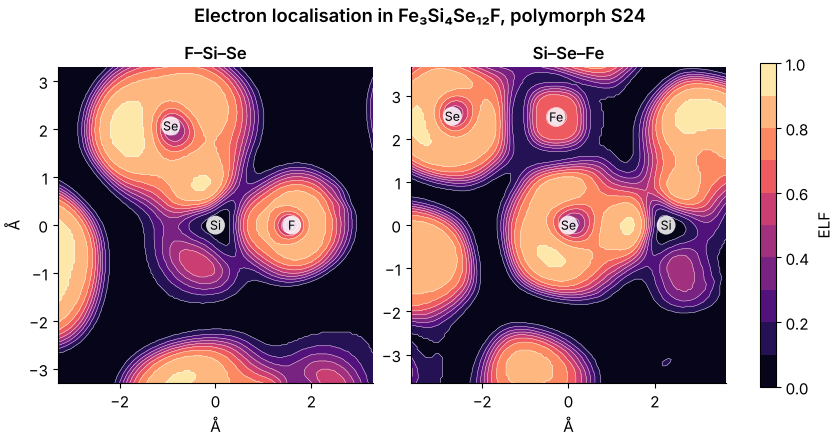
The electron localisation function of the valence electrons in planes through F–Si–Se and Si–Se–Fe. Atoms within 0.35 Å of a plane are labelled, and values inside their cores mean nothing. Any specks or ragged edges where the density is low are numerical noise.

VASP averages an electron's electrostatic energy in the smooth density over a small sphere round each nucleus. Between atoms of one element, a lower energy tends to bind the core electrons more tightly. It isn't a core level, which also feels exchange and correlation, and the true shape of the atom's own shells inside its sphere. So calculated core levels can split by more or less. These are VASP's values in eV, with the atoms in order of atomic number.

```
 average (electrostatic) potential at core
       1-120.7270       2-120.8003       3-120.8066       4 -90.2876       5 -90.6272
       6 -90.3737       7 -90.4800       8 -90.3618       9 -90.5038      10 -90.6606
      11 -90.4634      12 -90.5556      13 -90.5807      14 -90.3274      15 -90.5222
      16 -93.7176      17 -95.1309      18 -94.6681      19 -93.7195      20 -93.8609
      21 -94.6040      22 -93.7343      23 -94.5876      24 -94.6568      25 -59.2736
      26 -59.1189      27 -59.6499      28 -59.5297      29 -59.4490      30 -59.2519
      31 -59.4538      32 -59.3243      33 -59.3330      34 -59.1784      35 -59.2440
      36 -59.3371      37 -59.3224      38 -59.4281      39 -59.6030      40 -59.6876
      41 -59.2744      42 -59.3141      43 -59.4222      44 -59.3042      45 -59.4190
      46 -59.2963      47 -59.3406      48 -59.4430      49 -59.1174      50 -59.6128
      51 -59.5751      52 -59.4457      53 -59.5763      54 -59.4167      55 -59.3299
      56 -59.3825      57 -59.1747      58 -59.3875      59 -59.2319      60 -59.3812
```

| Site | Energy at the core (eV) | Below the element's mean (eV) | Madelung potential of the Bader charges (V) | Of the nominal charges (V) |
| --- | --- | --- | --- | --- |
| Fe1 | -93.718 | -0.58 | -8.04 | -26.40 |
| Fe2 | -95.131 | +0.83 | -8.51 | -20.39 |
| Fe3 | -94.668 | +0.37 | -8.55 | -26.54 |
| Fe4 | -93.719 | -0.58 | -7.69 | -24.71 |
| Fe5 | -93.861 | -0.44 | -8.02 | -20.48 |
| Fe6 | -94.604 | +0.31 | -8.57 | -26.65 |
| Fe7 | -93.734 | -0.56 | -7.82 | -25.98 |
| Fe8 | -94.588 | +0.29 | -8.79 | -21.49 |
| Fe9 | -94.657 | +0.36 | -8.82 | -27.28 |
| Si1 | -90.288 | -0.19 | -15.23 | -27.77 |
| Si2 | -90.627 | +0.15 | -20.93 | -34.59 |
| Si3 | -90.374 | -0.10 | -15.42 | -27.88 |
| Si4 | -90.480 | 0.00 | -15.66 | -28.65 |
| Si5 | -90.362 | -0.12 | -15.23 | -27.93 |
| Si6 | -90.504 | +0.03 | -16.21 | -33.79 |
| Si7 | -90.661 | +0.18 | -20.29 | -30.71 |
| Si8 | -90.463 | -0.02 | -15.67 | -28.86 |
| Si9 | -90.556 | +0.08 | -16.13 | -30.86 |
| Si10 | -90.581 | +0.10 | -21.35 | -35.53 |
| Si11 | -90.327 | -0.15 | -15.47 | -27.46 |
| Si12 | -90.522 | +0.04 | -15.57 | -28.70 |
| Se1 | -59.274 | -0.11 | +12.52 | +25.30 |
| Se2 | -59.119 | -0.26 | +6.05 | +15.21 |
| Se3 | -59.650 | +0.27 | +10.50 | +22.47 |
| Se4 | -59.530 | +0.15 | +11.15 | +17.69 |
| Se5 | -59.449 | +0.07 | +11.20 | +24.28 |
| Se6 | -59.252 | -0.13 | +9.36 | +17.62 |
| Se7 | -59.454 | +0.08 | +10.59 | +20.77 |
| Se8 | -59.324 | -0.05 | +6.79 | +18.57 |
| Se9 | -59.333 | -0.05 | +10.22 | +21.30 |
| Se10 | -59.178 | -0.20 | +5.67 | +14.77 |
| Se11 | -59.244 | -0.13 | +10.86 | +25.19 |
| Se12 | -59.337 | -0.04 | +12.31 | +25.08 |
| Se13 | -59.322 | -0.06 | +12.36 | +25.22 |
| Se14 | -59.428 | +0.05 | +5.38 | +14.86 |
| Se15 | -59.603 | +0.22 | +10.38 | +22.67 |
| Se16 | -59.688 | +0.31 | +10.47 | +18.27 |
| Se17 | -59.274 | -0.10 | +10.75 | +23.23 |
| Se18 | -59.314 | -0.06 | +9.58 | +18.19 |
| Se19 | -59.422 | +0.04 | +10.77 | +21.34 |
| Se20 | -59.304 | -0.07 | +6.85 | +18.09 |
| Se21 | -59.419 | +0.04 | +10.00 | +21.05 |
| Se22 | -59.296 | -0.08 | +5.60 | +14.99 |
| Se23 | -59.341 | -0.04 | +10.97 | +25.13 |
| Se24 | -59.443 | +0.06 | +13.08 | +25.57 |
| Se25 | -59.117 | -0.26 | +6.01 | +15.01 |
| Se26 | -59.613 | +0.23 | +10.50 | +22.52 |
| Se27 | -59.575 | +0.20 | +10.40 | +17.78 |
| Se28 | -59.446 | +0.07 | +11.03 | +23.49 |
| Se29 | -59.576 | +0.20 | +8.01 | +17.60 |
| Se30 | -59.417 | +0.04 | +10.28 | +21.64 |
| Se31 | -59.330 | -0.05 | +7.16 | +18.39 |
| Se32 | -59.383 | 0.00 | +10.00 | +21.26 |
| Se33 | -59.175 | -0.20 | +5.61 | +14.60 |
| Se34 | -59.388 | +0.01 | +10.84 | +25.42 |
| Se35 | -59.232 | -0.15 | +12.21 | +24.80 |
| Se36 | -59.381 | 0.00 | +10.02 | +20.08 |
| F1 | -120.727 | -0.05 | +11.67 | +16.00 |
| F2 | -120.800 | +0.02 | +13.95 | +22.06 |
| F3 | -120.807 | +0.03 | +12.64 | +17.93 |

The Madelung potentials are Ewald sums over point charges at the other nuclei. A higher one binds electrons more tightly, but it leaves out the atom's own charge and the shapes of its neighbours, so it need not follow small shifts. Their energy, E = ½ Σ qV, is -7.39 eV per atom with the Bader charges and -30.38 with the nominal ones.

## Optical properties of Fe3Si4Se12F in polymorph S24

It is one ordered structure, in space group P1.

#### Set-up

The cell has 60 atoms, and these vectors in Å, which fix the axes x, y and z and all fractional coordinates: a₁ = (6.9940, -0.0027, -0.0008); a₂ = (-1.9196, 9.1274, 0.0001); a₃ = (-1.1970, -4.0439, 22.3615). The ground state is that of r²SCAN+rVV10 in VASP, at 600 eV on a 5×4×2 mesh, with 429 valence electrons. A Hubbard U − J of 2.6 eV on the d shell of Fe is added, as calculated in VASP for this composition, chosen within the range tried to match HSE06's moment, and the structure is kept as it was relaxed, without a U and with the relaxation's own spins. That relaxation ended with no gap. The spins are in the lowest collinear order that was found for a cell of 60 atoms, with opposed sublattices.

```
       N       E                     dE             d eps       ncg     rms          rms(c)
DAV:   1     0.830892397455E+04    0.83089E+04   -0.17149E+05 28005   0.206E+03
DAV:   2     0.124423685658E+04   -0.70647E+04   -0.67357E+04 34470   0.841E+02
DAV:   3    -0.418924140927E+03   -0.16632E+04   -0.15377E+04 49470   0.597E+02
DAV:   4    -0.801902664440E+03   -0.38298E+03   -0.35851E+03 50160   0.369E+02
DAV:   5    -0.890683456540E+03   -0.88781E+02   -0.85775E+02 50160   0.188E+02
DAV:   6    -0.914720048260E+03   -0.24037E+02   -0.23361E+02 50160   0.102E+02    0.711E+01
DAV:   7    -0.776473968684E+03    0.13825E+03   -0.46748E+02 46620   0.264E+02    0.481E+01
DAV:   8    -0.776656378295E+03   -0.18241E+00   -0.14311E+02 48150   0.188E+02    0.436E+01
DAV:   9    -0.775282828689E+03    0.13735E+01   -0.29971E+01 49080   0.649E+01    0.320E+01
DAV:  10    -0.775848914321E+03   -0.56609E+00   -0.61967E+00 49935   0.206E+01    0.303E+01
DAV:  11    -0.777176851719E+03   -0.13279E+01   -0.26228E+00 50040   0.217E+01    0.259E+01
DAV:  12    -0.777805722348E+03   -0.62887E+00   -0.10731E+01 48300   0.523E+01    0.123E+01
DAV:  13    -0.778366951617E+03   -0.56123E+00   -0.55941E+00 49260   0.316E+01    0.899E+00
DAV:  14    -0.778800250662E+03   -0.43330E+00   -0.18365E+00 48690   0.193E+01    0.593E+00
DAV:  15    -0.778692323434E+03    0.10793E+00   -0.96934E-01 47010   0.177E+01    0.369E+00
DAV:  16    -0.778719306331E+03   -0.26983E-01   -0.30296E-01 49305   0.699E+00    0.250E+00
DAV:  17    -0.778739363730E+03   -0.20057E-01   -0.10955E-01 48915   0.432E+00    0.145E+00
DAV:  18    -0.778752103953E+03   -0.12740E-01   -0.61282E-02 49425   0.352E+00    0.948E-01
DAV:  19    -0.778763817499E+03   -0.11714E-01   -0.36545E-02 49740   0.239E+00    0.556E-01
DAV:  20    -0.778768548958E+03   -0.47315E-02   -0.18874E-02 49890   0.185E+00    0.394E-01
DAV:  21    -0.778772022649E+03   -0.34737E-02   -0.98954E-03 50100   0.842E-01    0.390E-01
DAV:  22    -0.778774902067E+03   -0.28794E-02   -0.91298E-03 49455   0.101E+00    0.375E-01
DAV:  23    -0.778778121799E+03   -0.32197E-02   -0.10908E-02 50130   0.123E+00    0.347E-01
DAV:  24    -0.778779540331E+03   -0.14185E-02   -0.35402E-03 50160   0.546E-01    0.337E-01
DAV:  25    -0.778779233689E+03    0.30664E-03   -0.59067E-04 45075   0.181E-01    0.340E-01
DAV:  26    -0.778780601738E+03   -0.13680E-02   -0.15974E-03 39990   0.588E-01    0.310E-01
DAV:  27    -0.778786085735E+03   -0.54840E-02   -0.34581E-02 49800   0.241E+00    0.227E-01
DAV:  28    -0.778791463005E+03   -0.53773E-02   -0.53184E-02 50085   0.256E+00    0.230E-01
DAV:  29    -0.778794420163E+03   -0.29572E-02   -0.15050E-02 50100   0.104E+00    0.284E-01
DAV:  30    -0.778795329677E+03   -0.90951E-03   -0.24046E-03 48945   0.503E-01    0.281E-01
DAV:  31    -0.778796072626E+03   -0.74295E-03   -0.28601E-03 49665   0.613E-01    0.243E-01
DAV:  32    -0.778797387863E+03   -0.13152E-02   -0.52076E-02 49170   0.300E+00    0.157E-01
DAV:  33    -0.778799152854E+03   -0.17650E-02   -0.98273E-03 48165   0.335E-01    0.210E-01
DAV:  34    -0.778799413922E+03   -0.26107E-03   -0.10888E-03 47190   0.297E-01    0.186E-01
DAV:  35    -0.778799606997E+03   -0.19307E-03   -0.91496E-04 40890   0.373E-01    0.159E-01
DAV:  36    -0.778799790425E+03   -0.18343E-03   -0.50725E-04 39390   0.229E-01    0.130E-01
DAV:  37    -0.778799952721E+03   -0.16230E-03   -0.52537E-04 37185   0.293E-01    0.103E-01
DAV:  38    -0.778800100434E+03   -0.14771E-03   -0.35413E-04 40215   0.193E-01    0.872E-02
DAV:  39    -0.778800193930E+03   -0.93497E-04   -0.12999E-04 29145   0.134E-01    0.768E-02
DAV:  40    -0.778800296282E+03   -0.10235E-03   -0.10761E-04 29235   0.126E-01    0.691E-02
DAV:  41    -0.778800362483E+03   -0.66202E-04   -0.13211E-04 31005   0.833E-02    0.689E-02
DAV:  42    -0.778800240155E+03    0.12233E-03   -0.37587E-05 22065   0.163E-01    0.742E-02
DAV:  43    -0.778800174690E+03    0.65465E-04   -0.26779E-05 22020   0.837E-02    0.791E-02
DAV:  44    -0.778800261743E+03   -0.87053E-04   -0.12469E-05 19215   0.110E-01    0.755E-02
DAV:  45    -0.778800412283E+03   -0.15054E-03   -0.47255E-05 22455   0.171E-01    0.795E-02
DAV:  46    -0.778800487206E+03   -0.74923E-04   -0.26500E-05 20700   0.938E-02    0.821E-02
DAV:  47    -0.778801069279E+03   -0.58207E-03   -0.12439E-03 44070   0.621E-01    0.872E-02
DAV:  48    -0.778801056525E+03    0.12753E-04   -0.42453E-04 37650   0.131E-01    0.887E-02
DAV:  49    -0.778801013371E+03    0.43154E-04   -0.66101E-05 23565   0.638E-02    0.867E-02
DAV:  50    -0.778800871982E+03    0.14139E-03   -0.15266E-05 19635   0.116E-01    0.861E-02
DAV:  51    -0.778800677474E+03    0.19451E-03   -0.10978E-04 25965   0.185E-01    0.788E-02
DAV:  52    -0.778800279743E+03    0.39773E-03   -0.68863E-04 41670   0.424E-01    0.604E-02
DAV:  53    -0.778800120884E+03    0.15886E-03   -0.64139E-04 34320   0.279E-01    0.587E-02
DAV:  54    -0.778800086675E+03    0.34209E-04   -0.36503E-04 36225   0.219E-01    0.539E-02
DAV:  55    -0.778800044178E+03    0.42497E-04   -0.11689E-03 42585   0.454E-01    0.581E-02
DAV:  56    -0.778800225680E+03   -0.18150E-03   -0.27638E-04 36285   0.233E-01    0.523E-02
DAV:  57    -0.778800221853E+03    0.38262E-05   -0.60426E-05 23280   0.802E-02
   1 F= -.77880022E+03 E0= -.77878493E+03  d E =-.305934E-01  mag=     9.6148
```

Its density was then held while many empty bands were found on other meshes. ε₂ is the sum of the squared dipoles of all the vertical transitions at each energy, broadened by Gaussians of 0.2 eV, and ε₁ follows from it by the Kramers–Kronig relation. This treats electrons and holes as independent, so it has no excitons, no local fields and no transitions that need a phonon. These are the optical run's main settings.

```
ENCUT = 600
NBANDS = 610
ISMEAR = 0
SIGMA = 0.2
ISPIN = 2
LDAU = True
LDAUL = -1 -1 2 -1
LDAUU = 0.0 0.0 2.6 0.0
METAGGA = R2SCAN
LUSE_VDW = True
BPARAM = 11.95
CPARAM = 0.0093
ICHARG = 11
LOPTICS = True
OMEGAMAX = 120
NEDOS = 12001
CSHIFT = 0.01
```

#### Convergence

Bands cross the Fermi level, so there is no gap, and the free electrons screen light with a plasma energy ωp, which their velocities at the Fermi level set. A run is complete up to its top band's lowest level, measured from the Fermi level, and VASP rounds the number of bands up to suit its processors.

On the 2×2×2 mesh VASP gives this tensor of ωp², in eV²:

```
 plasma frequency squared (from intraband transitions)
       0.000       0.000       0.000
       0.000       0.000      -0.000
       0.000      -0.000       0.000
```

On the 3×2×2 mesh VASP gives this tensor of ωp², in eV²:

```
 plasma frequency squared (from intraband transitions)
       0.283       0.470       0.000
       0.470       0.999      -0.000
       0.000      -0.000       0.000
```

On the 3×3×2 mesh VASP gives this tensor of ωp², in eV²:

```
 plasma frequency squared (from intraband transitions)
       0.368       0.579      -0.000
       0.579       1.222      -0.000
      -0.000      -0.000       0.000
```

| Mesh | Distinct points | Bands | Complete to (eV) | ωp² along x (eV²) | Along y | Along z |
| --- | --- | --- | --- | --- | --- | --- |
| 2×2×2 | 8 | 660 | 23.05 | 0.00 | 0.00 | 0.00 |
| 3×2×2 | 8 | 660 | 23.07 | 0.28 | 1.00 | 0.00 |
| 3×3×2 | 10 | 660 | 23.06 | 0.37 | 1.22 | 0.00 |

A metal's sums are rough, so the meshes are averaged. Symmetry cancels the velocity at every point of the 2×2×2 mesh, so its ωp² is left out of the mean, and it takes the others'. The free electrons add −ωp² / (ω (ω + iγ)) to the tensor, with an assumed damping γ of 0.1 eV. VASP's mean ωp² is 0.479 eV², whose root is 0.69 eV.

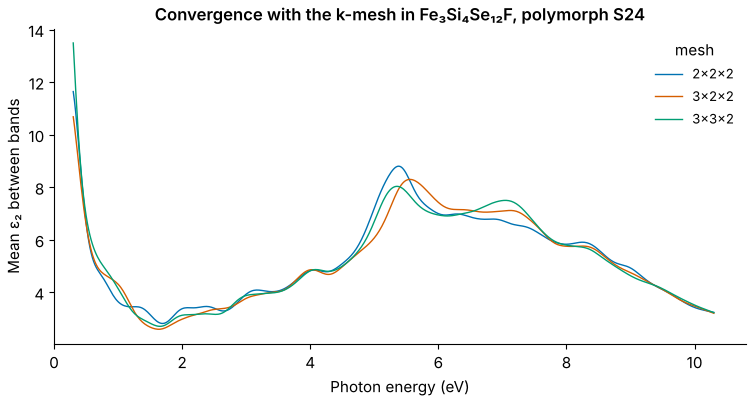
The mean ε₂ of transitions between bands on each k-mesh, as calculated, with no shift and no further smoothing.

#### The spectrum

 These are rows of VASP's imaginary part, every 0.1 eV and then every 0.5, on the 3×3×2 mesh, which has only the transitions between bands.

```
  frequency dependent IMAGINARY DIELECTRIC FUNCTION (independent particle, no local field effects) density-density
     E(ev)      X         Y         Z
    0.100000   11.374903   28.107815    0.850549
    0.200000   14.575652   35.260959    1.538344
    0.300000   11.820883   26.688264    1.961759
    0.400000    8.623976   16.908096    2.314170
    0.500000    6.824414   11.009918    2.941450
    0.600000    5.932271    7.693124    3.842025
    0.700000    5.383703    5.706524    4.662441
    0.800000    4.935078    4.647380    5.087856
    0.900000    4.433838    4.089284    5.093955
    1.000000    3.846922    3.758582    4.820569
    1.100000    3.287618    3.621226    4.262788
    1.200000    2.938558    3.614487    3.482007
    1.300000    2.861377    3.630802    2.788184
    1.400000    2.878237    3.566306    2.390332
    1.500000    2.809980    3.373191    2.274173
    1.600000    2.695081    3.095963    2.368411
    1.700000    2.656497    2.901081    2.591725
    1.800000    2.711314    2.976233    2.847255
    1.900000    2.770425    3.244882    3.052719
    2.000000    2.770171    3.415989    3.188909
    2.100000    2.759006    3.393878    3.279125
    2.200000    2.817985    3.331144    3.314708
    2.300000    2.924267    3.346690    3.255255
    2.400000    2.971715    3.434719    3.122337
    2.500000    2.933945    3.521794    3.018643
    2.600000    2.936126    3.606871    3.006978
    2.700000    3.101154    3.801092    3.066387
    2.800000    3.383347    4.113247    3.158938
    2.900000    3.633547    4.382684    3.266171
    3.000000    3.771868    4.491538    3.365243
    3.100000    3.835174    4.493813    3.420969
    3.200000    3.880886    4.496613    3.426777
    3.300000    3.912006    4.524590    3.421449
    3.400000    3.916949    4.548503    3.448324
    3.500000    3.927442    4.553964    3.539690
    3.600000    3.996095    4.550325    3.718617
    3.700000    4.153531    4.580684    3.957583
    3.800000    4.400345    4.689020    4.195873
    3.900000    4.693274    4.843243    4.407190
    4.000000    4.936189    4.937215    4.572796
    4.100000    5.044653    4.896510    4.647201
    4.200000    5.050185    4.782412    4.628473
    4.300000    5.059633    4.742711    4.586169
    4.400000    5.118483    4.864561    4.584151
    4.500000    5.213509    5.126617    4.637877
    4.600000    5.347887    5.461861    4.743959
    4.700000    5.544983    5.839163    4.893294
    4.800000    5.827623    6.311364    5.063668
    4.900000    6.208403    6.996213    5.247686
    5.000000    6.660931    7.946080    5.471951
    5.100000    7.085297    8.990679    5.765062
    5.200000    7.348521    9.786910    6.121022
    5.300000    7.398338   10.098974    6.498172
    5.400000    7.285076    9.903339    6.839049
    5.500000    7.098015    9.277410    7.093912
    5.600000    6.932570    8.444548    7.243656
    5.700000    6.844493    7.708410    7.301004
    5.800000    6.835262    7.196466    7.299136
    5.900000    6.882739    6.846101    7.284978
    6.000000    6.955059    6.581189    7.286273
    6.100000    7.042828    6.407372    7.270878
    6.200000    7.153665    6.371640    7.210171
    6.300000    7.257021    6.453595    7.145400
    6.400000    7.315765    6.577924    7.112423
    6.500000    7.341192    6.727255    7.101044
    6.600000    7.350589    6.927022    7.130792
    6.700000    7.338255    7.145983    7.247094
    6.800000    7.324138    7.325257    7.410092
    6.900000    7.348896    7.466899    7.502395
    7.000000    7.401376    7.578681    7.492271
    7.100000    7.410310    7.582070    7.466103
    7.200000    7.310955    7.398771    7.471933
    7.300000    7.094625    7.068302    7.451694
    7.400000    6.799122    6.681688    7.347053
    7.500000    6.472783    6.302294    7.186313
    7.600000    6.148198    5.965509    7.023129
    7.700000    5.860714    5.687236    6.872105
    7.800000    5.658554    5.492537    6.735060
    7.900000    5.559643    5.392461    6.608103
    8.000000    5.542374    5.343750    6.491418
    8.100000    5.572517    5.289922    6.409426
    8.200000    5.615463    5.221183    6.360119
    8.300000    5.631330    5.158857    6.275392
    8.400000    5.576839    5.098879    6.084300
    8.500000    5.453892    5.025559    5.797811
    8.600000    5.312958    4.935787    5.499255
    8.700000    5.178700    4.823737    5.247027
    8.800000    5.040179    4.698876    5.031363
    8.900000    4.892497    4.578865    4.837495
    9.000000    4.750762    4.456922    4.676672
    9.100000    4.640871    4.330874    4.550091
    9.200000    4.574280    4.226294    4.434539
    9.300000    4.532174    4.159372    4.302473
    9.400000    4.472357    4.113556    4.144168
    9.500000    4.363411    4.061250    3.974296
    9.600000    4.219225    3.979368    3.816142
    9.700000    4.082461    3.855790    3.679721
    9.800000    3.973356    3.703164    3.561710
    9.900000    3.868880    3.547415    3.462403
   10.000000    3.746769    3.400588    3.389602
   10.100000    3.619191    3.268776    3.340285
   10.200000    3.498744    3.161148    3.289457
   10.300000    3.382280    3.071811    3.217711
   10.500000    3.164156    2.893310    3.054294
   11.000000    2.604177    2.459463    2.584720
   11.500000    2.170222    2.059005    2.127165
   12.000000    1.858844    1.745231    1.772591
   12.500000    1.554907    1.481537    1.524059
   13.000000    1.301871    1.261605    1.302354
   13.500000    1.145669    1.109964    1.158589
   14.000000    1.023757    1.009412    1.053491
   14.500000    0.868511    0.871410    0.933339
   15.000000    0.780043    0.772285    0.831609
   15.500000    0.713226    0.703149    0.747854
   16.000000    0.633730    0.636120    0.680589
   16.500000    0.571560    0.572540    0.614168
   17.000000    0.520615    0.524705    0.571001
   17.500000    0.478601    0.474896    0.496493
   18.000000    0.440141    0.438743    0.443468
   18.500000    0.400294    0.399020    0.402124
   19.000000    0.362480    0.354405    0.370800
   19.500000    0.332585    0.329913    0.338673
   20.000000    0.305443    0.298225    0.313090
   20.500000    0.279319    0.269579    0.287224
   21.000000    0.259490    0.249807    0.261314
   21.500000    0.241303    0.233212    0.246361
   22.000000    0.222017    0.218959    0.226092
   22.500000    0.208668    0.201157    0.210076
   23.000000    0.192201    0.190855    0.192694
```

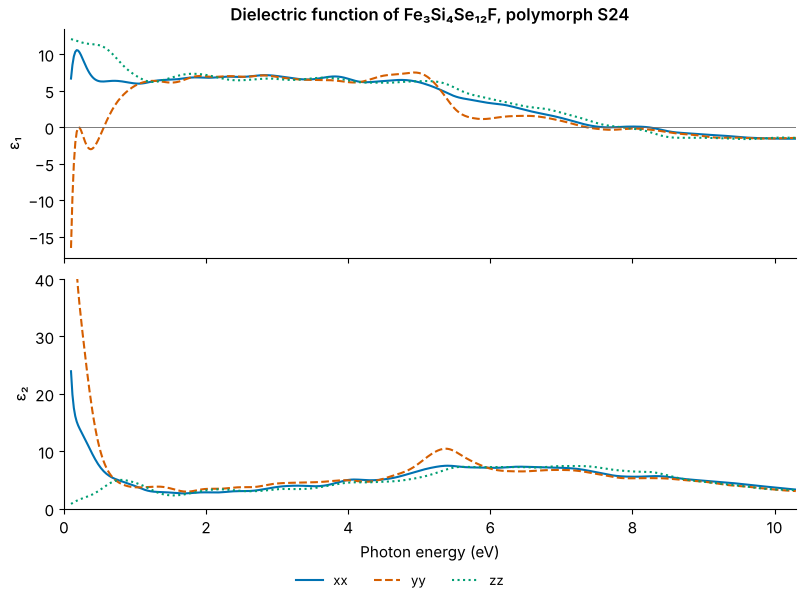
The real (top) and imaginary (bottom) diagonal parts of the dielectric tensor from independent transitions in r²SCAN+rVV10+U, with the free electrons' term. It is drawn from 0.1 eV, with the scales cut.

The table gives the tensor that results, in the axes above, each value as a mean over 0.02 eV. The complex index is n + ik = √ε, the absorption coefficient is α = 4πk/λ, and the reflectance face on is |(√ε − 1)/(√ε + 1)|². In the table n, k and α are those of the mean of the tensor's diagonal, and R is the mean over its three principal polarisations.

| Energy (eV) | ε₁ xx | ε₁ yy | ε₁ zz | ε₂ xx | ε₂ yy | ε₂ zz | n | k | α (1/µm) | R (%) |
| --- | --- | --- | --- | --- | --- | --- | --- | --- | --- | --- |
| 0.2 | 10.49 | -0.06 | 11.76 | 14.52 | 38.13 | 1.50 | 3.668 | 2.461 | 4.99 | 46.8 |
| 0.3 | 8.55 | -2.04 | 11.49 | 12.06 | 26.56 | 1.98 | 3.225 | 2.098 | 6.38 | 43.7 |
| 0.4 | 6.88 | -2.94 | 11.36 | 9.54 | 17.08 | 2.48 | 2.834 | 1.712 | 6.94 | 40.5 |
| 0.5 | 6.29 | -1.38 | 11.21 | 7.43 | 10.66 | 3.21 | 2.672 | 1.328 | 6.73 | 36.3 |
| 0.6 | 6.28 | 0.83 | 10.73 | 6.07 | 7.07 | 4.07 | 2.666 | 1.076 | 6.54 | 31.2 |
| 0.7 | 6.35 | 2.71 | 9.86 | 5.30 | 5.26 | 4.76 | 2.685 | 0.951 | 6.75 | 27.3 |
| 0.8 | 6.29 | 4.06 | 8.79 | 4.83 | 4.38 | 5.02 | 2.677 | 0.886 | 7.18 | 25.4 |
| 0.9 | 6.13 | 5.00 | 7.85 | 4.41 | 3.92 | 4.87 | 2.649 | 0.831 | 7.58 | 24.3 |
| 1.0 | 5.99 | 5.67 | 7.14 | 3.95 | 3.74 | 4.54 | 2.621 | 0.778 | 7.88 | 23.5 |
| 1.1 | 5.99 | 6.10 | 6.58 | 3.46 | 3.73 | 4.09 | 2.597 | 0.724 | 8.07 | 22.8 |
| 1.2 | 6.17 | 6.31 | 6.24 | 3.09 | 3.79 | 3.49 | 2.586 | 0.668 | 8.13 | 22.3 |
| 1.3 | 6.37 | 6.33 | 6.23 | 2.94 | 3.85 | 2.90 | 2.588 | 0.624 | 8.22 | 22.0 |
| 1.4 | 6.46 | 6.21 | 6.45 | 2.89 | 3.79 | 2.51 | 2.593 | 0.590 | 8.38 | 21.8 |
| 1.5 | 6.50 | 6.11 | 6.75 | 2.81 | 3.54 | 2.33 | 2.600 | 0.556 | 8.46 | 21.7 |
| 1.6 | 6.57 | 6.20 | 7.03 | 2.71 | 3.20 | 2.35 | 2.622 | 0.525 | 8.51 | 21.8 |
| 1.7 | 6.70 | 6.50 | 7.24 | 2.67 | 2.99 | 2.51 | 2.660 | 0.512 | 8.82 | 22.1 |
| 1.8 | 6.80 | 6.85 | 7.32 | 2.74 | 3.04 | 2.75 | 2.696 | 0.527 | 9.62 | 22.6 |
| 1.9 | 6.81 | 7.00 | 7.28 | 2.83 | 3.28 | 2.98 | 2.710 | 0.559 | 10.77 | 23.0 |
| 2.0 | 6.77 | 6.95 | 7.15 | 2.85 | 3.45 | 3.19 | 2.702 | 0.585 | 11.87 | 23.1 |
| 2.1 | 6.79 | 6.89 | 6.96 | 2.82 | 3.48 | 3.34 | 2.690 | 0.597 | 12.71 | 23.0 |
| 2.2 | 6.87 | 6.92 | 6.73 | 2.85 | 3.49 | 3.38 | 2.684 | 0.603 | 13.45 | 23.0 |
| 2.3 | 6.92 | 6.98 | 6.53 | 2.95 | 3.56 | 3.32 | 2.681 | 0.612 | 14.26 | 23.0 |
| 2.4 | 6.90 | 6.97 | 6.43 | 3.04 | 3.69 | 3.20 | 2.674 | 0.619 | 15.06 | 22.9 |
| 2.5 | 6.88 | 6.91 | 6.42 | 3.06 | 3.75 | 3.09 | 2.668 | 0.619 | 15.67 | 22.9 |
| 2.6 | 6.94 | 6.92 | 6.49 | 3.08 | 3.74 | 3.04 | 2.676 | 0.614 | 16.19 | 22.9 |
| 2.7 | 7.05 | 7.02 | 6.57 | 3.18 | 3.80 | 3.06 | 2.695 | 0.621 | 17.00 | 23.2 |
| 2.8 | 7.12 | 7.09 | 6.63 | 3.37 | 4.00 | 3.14 | 2.714 | 0.645 | 18.31 | 23.6 |
| 2.9 | 7.10 | 7.03 | 6.65 | 3.59 | 4.24 | 3.27 | 2.719 | 0.680 | 19.99 | 23.9 |
| 3.0 | 7.01 | 6.88 | 6.60 | 3.79 | 4.40 | 3.39 | 2.709 | 0.712 | 21.66 | 24.0 |
| 3.1 | 6.86 | 6.74 | 6.51 | 3.92 | 4.47 | 3.44 | 2.691 | 0.733 | 23.03 | 24.0 |
| 3.2 | 6.72 | 6.63 | 6.47 | 3.99 | 4.51 | 3.42 | 2.676 | 0.743 | 24.10 | 23.9 |
| 3.3 | 6.61 | 6.55 | 6.51 | 4.01 | 4.53 | 3.42 | 2.667 | 0.748 | 25.00 | 23.8 |
| 3.4 | 6.53 | 6.50 | 6.59 | 3.98 | 4.56 | 3.46 | 2.665 | 0.750 | 25.84 | 23.9 |
| 3.5 | 6.56 | 6.47 | 6.69 | 3.92 | 4.60 | 3.56 | 2.672 | 0.753 | 26.73 | 24.0 |
| 3.6 | 6.69 | 6.46 | 6.77 | 3.94 | 4.65 | 3.74 | 2.688 | 0.765 | 27.90 | 24.2 |
| 3.7 | 6.86 | 6.45 | 6.78 | 4.10 | 4.74 | 3.98 | 2.705 | 0.789 | 29.60 | 24.6 |
| 3.8 | 6.95 | 6.40 | 6.71 | 4.39 | 4.85 | 4.20 | 2.714 | 0.826 | 31.80 | 25.0 |
| 3.9 | 6.87 | 6.30 | 6.59 | 4.74 | 4.95 | 4.40 | 2.709 | 0.867 | 34.26 | 25.3 |
| 4.0 | 6.63 | 6.17 | 6.42 | 5.01 | 4.95 | 4.54 | 2.686 | 0.899 | 36.46 | 25.4 |
| 4.1 | 6.35 | 6.12 | 6.25 | 5.09 | 4.84 | 4.60 | 2.659 | 0.911 | 37.85 | 25.2 |
| 4.2 | 6.18 | 6.24 | 6.14 | 5.02 | 4.72 | 4.60 | 2.646 | 0.903 | 38.44 | 25.0 |
| 4.3 | 6.17 | 6.51 | 6.10 | 4.96 | 4.71 | 4.60 | 2.658 | 0.895 | 39.01 | 25.0 |
| 4.4 | 6.24 | 6.82 | 6.09 | 4.99 | 4.90 | 4.65 | 2.683 | 0.903 | 40.28 | 25.4 |
| 4.5 | 6.32 | 7.06 | 6.07 | 5.11 | 5.24 | 4.71 | 2.709 | 0.926 | 42.23 | 25.8 |
| 4.6 | 6.40 | 7.18 | 6.09 | 5.29 | 5.63 | 4.75 | 2.733 | 0.956 | 44.56 | 26.3 |
| 4.7 | 6.46 | 7.26 | 6.15 | 5.55 | 6.02 | 4.84 | 2.758 | 0.991 | 47.23 | 26.9 |
| 4.8 | 6.46 | 7.37 | 6.22 | 5.88 | 6.46 | 4.99 | 2.785 | 1.037 | 50.47 | 27.6 |
| 4.9 | 6.35 | 7.48 | 6.27 | 6.25 | 7.08 | 5.19 | 2.811 | 1.098 | 54.54 | 28.4 |
| 5.0 | 6.15 | 7.42 | 6.30 | 6.61 | 7.93 | 5.43 | 2.829 | 1.176 | 59.61 | 29.4 |
| 5.1 | 5.87 | 7.00 | 6.31 | 6.94 | 8.89 | 5.71 | 2.829 | 1.269 | 65.58 | 30.3 |
| 5.2 | 5.52 | 6.19 | 6.28 | 7.20 | 9.73 | 6.07 | 2.805 | 1.367 | 72.06 | 31.2 |
| 5.3 | 5.11 | 5.07 | 6.14 | 7.41 | 10.31 | 6.49 | 2.754 | 1.465 | 78.68 | 32.1 |
| 5.4 | 4.65 | 3.74 | 5.84 | 7.49 | 10.43 | 6.90 | 2.672 | 1.548 | 84.70 | 32.8 |
| 5.5 | 4.24 | 2.54 | 5.40 | 7.42 | 10.00 | 7.19 | 2.570 | 1.595 | 88.93 | 33.0 |
| 5.6 | 3.97 | 1.76 | 4.94 | 7.29 | 9.25 | 7.29 | 2.476 | 1.604 | 91.05 | 32.8 |
| 5.7 | 3.79 | 1.37 | 4.57 | 7.21 | 8.53 | 7.27 | 2.405 | 1.594 | 92.10 | 32.4 |
| 5.8 | 3.63 | 1.18 | 4.31 | 7.18 | 7.93 | 7.23 | 2.354 | 1.582 | 92.99 | 32.0 |
| 5.9 | 3.44 | 1.12 | 4.10 | 7.16 | 7.40 | 7.23 | 2.314 | 1.570 | 93.88 | 31.7 |
| 6.0 | 3.29 | 1.19 | 3.88 | 7.12 | 6.98 | 7.25 | 2.284 | 1.559 | 94.78 | 31.3 |
| 6.1 | 3.18 | 1.32 | 3.66 | 7.12 | 6.71 | 7.26 | 2.265 | 1.552 | 95.95 | 31.0 |
| 6.2 | 3.05 | 1.45 | 3.46 | 7.20 | 6.58 | 7.26 | 2.253 | 1.556 | 97.81 | 30.9 |
| 6.3 | 2.84 | 1.51 | 3.25 | 7.28 | 6.52 | 7.28 | 2.237 | 1.571 | 100.29 | 31.0 |
| 6.4 | 2.59 | 1.54 | 3.04 | 7.32 | 6.50 | 7.27 | 2.215 | 1.586 | 102.91 | 31.2 |
| 6.5 | 2.34 | 1.56 | 2.84 | 7.30 | 6.51 | 7.22 | 2.192 | 1.600 | 105.40 | 31.3 |
| 6.6 | 2.11 | 1.53 | 2.70 | 7.26 | 6.57 | 7.18 | 2.172 | 1.613 | 107.91 | 31.5 |
| 6.7 | 1.90 | 1.43 | 2.60 | 7.22 | 6.66 | 7.20 | 2.154 | 1.631 | 110.75 | 31.7 |
| 6.8 | 1.71 | 1.27 | 2.46 | 7.18 | 6.72 | 7.29 | 2.134 | 1.655 | 114.06 | 32.1 |
| 6.9 | 1.50 | 1.08 | 2.25 | 7.16 | 6.75 | 7.38 | 2.108 | 1.683 | 117.73 | 32.6 |
| 7.0 | 1.26 | 0.87 | 1.99 | 7.13 | 6.75 | 7.43 | 2.074 | 1.712 | 121.46 | 33.1 |
| 7.1 | 1.01 | 0.63 | 1.73 | 7.07 | 6.73 | 7.44 | 2.035 | 1.739 | 125.12 | 33.6 |
| 7.2 | 0.73 | 0.36 | 1.47 | 6.97 | 6.64 | 7.44 | 1.990 | 1.763 | 128.64 | 34.0 |
| 7.3 | 0.46 | 0.11 | 1.18 | 6.81 | 6.49 | 7.43 | 1.939 | 1.781 | 131.81 | 34.4 |
| 7.4 | 0.24 | -0.09 | 0.86 | 6.58 | 6.28 | 7.36 | 1.882 | 1.790 | 134.28 | 34.7 |
| 7.5 | 0.08 | -0.22 | 0.56 | 6.33 | 6.06 | 7.22 | 1.827 | 1.788 | 135.94 | 34.8 |
| 7.6 | -0.01 | -0.31 | 0.32 | 6.08 | 5.84 | 7.02 | 1.777 | 1.776 | 136.83 | 34.7 |
| 7.7 | -0.02 | -0.36 | 0.17 | 5.85 | 5.61 | 6.83 | 1.736 | 1.756 | 137.03 | 34.3 |
| 7.8 | 0.02 | -0.32 | 0.05 | 5.69 | 5.41 | 6.69 | 1.710 | 1.733 | 137.02 | 33.9 |
| 7.9 | 0.07 | -0.23 | -0.07 | 5.60 | 5.31 | 6.58 | 1.696 | 1.718 | 137.59 | 33.6 |
| 8.0 | 0.09 | -0.18 | -0.19 | 5.58 | 5.30 | 6.49 | 1.688 | 1.715 | 139.10 | 33.6 |
| 8.1 | 0.07 | -0.21 | -0.33 | 5.58 | 5.32 | 6.45 | 1.678 | 1.724 | 141.51 | 33.8 |
| 8.2 | 0.02 | -0.29 | -0.54 | 5.63 | 5.33 | 6.43 | 1.663 | 1.742 | 144.81 | 34.3 |
| 8.3 | -0.12 | -0.39 | -0.84 | 5.67 | 5.33 | 6.33 | 1.635 | 1.767 | 148.68 | 35.0 |
| 8.4 | -0.34 | -0.52 | -1.14 | 5.66 | 5.31 | 6.11 | 1.591 | 1.788 | 152.26 | 35.7 |
| 8.5 | -0.55 | -0.68 | -1.34 | 5.55 | 5.24 | 5.79 | 1.539 | 1.796 | 154.73 | 36.3 |
| 8.6 | -0.70 | -0.82 | -1.43 | 5.38 | 5.14 | 5.48 | 1.490 | 1.790 | 155.99 | 36.6 |
| 8.7 | -0.78 | -0.93 | -1.45 | 5.22 | 5.01 | 5.21 | 1.449 | 1.776 | 156.60 | 36.7 |
| 8.8 | -0.84 | -1.00 | -1.44 | 5.09 | 4.90 | 5.00 | 1.418 | 1.763 | 157.24 | 36.7 |
| 8.9 | -0.91 | -1.09 | -1.44 | 4.99 | 4.82 | 4.84 | 1.390 | 1.756 | 158.37 | 36.8 |
| 9.0 | -0.99 | -1.22 | -1.45 | 4.88 | 4.72 | 4.70 | 1.360 | 1.752 | 159.85 | 37.1 |
| 9.1 | -1.06 | -1.36 | -1.47 | 4.76 | 4.56 | 4.56 | 1.325 | 1.747 | 161.10 | 37.4 |
| 9.2 | -1.11 | -1.43 | -1.49 | 4.66 | 4.36 | 4.44 | 1.292 | 1.736 | 161.90 | 37.5 |
| 9.3 | -1.18 | -1.44 | -1.53 | 4.57 | 4.18 | 4.31 | 1.262 | 1.725 | 162.59 | 37.7 |
| 9.4 | -1.26 | -1.43 | -1.57 | 4.48 | 4.05 | 4.18 | 1.234 | 1.716 | 163.46 | 37.8 |
| 9.5 | -1.35 | -1.44 | -1.61 | 4.35 | 3.96 | 4.03 | 1.204 | 1.707 | 164.40 | 38.1 |
| 9.6 | -1.41 | -1.48 | -1.62 | 4.22 | 3.86 | 3.86 | 1.172 | 1.697 | 165.15 | 38.3 |
| 9.7 | -1.46 | -1.53 | -1.61 | 4.08 | 3.73 | 3.70 | 1.140 | 1.683 | 165.48 | 38.5 |
| 9.8 | -1.50 | -1.55 | -1.57 | 3.95 | 3.59 | 3.55 | 1.111 | 1.665 | 165.37 | 38.6 |
| 9.9 | -1.53 | -1.55 | -1.50 | 3.82 | 3.46 | 3.44 | 1.086 | 1.645 | 165.11 | 38.5 |
| 10.0 | -1.56 | -1.54 | -1.44 | 3.69 | 3.34 | 3.37 | 1.066 | 1.627 | 164.94 | 38.4 |
| 10.1 | -1.57 | -1.51 | -1.42 | 3.57 | 3.23 | 3.34 | 1.048 | 1.612 | 165.01 | 38.3 |
| 10.2 | -1.58 | -1.48 | -1.43 | 3.45 | 3.14 | 3.30 | 1.031 | 1.600 | 165.40 | 38.3 |
| 10.5 | -1.57 | -1.46 | -1.53 | 3.15 | 2.94 | 3.05 | 0.971 | 1.570 | 167.12 | 38.8 |
| 11.0 | -1.66 | -1.54 | -1.54 | 2.64 | 2.55 | 2.56 | 0.851 | 1.518 | 169.24 | 40.6 |
| 11.5 | -1.47 | -1.46 | -1.47 | 2.15 | 2.11 | 2.13 | 0.748 | 1.424 | 165.98 | 41.1 |
| 12.0 | -1.35 | -1.34 | -1.27 | 1.85 | 1.73 | 1.76 | 0.670 | 1.331 | 161.84 | 41.2 |
| 12.5 | -1.26 | -1.16 | -1.13 | 1.55 | 1.47 | 1.53 | 0.610 | 1.247 | 157.93 | 41.2 |
| 13.0 | -1.05 | -1.01 | -0.97 | 1.28 | 1.25 | 1.29 | 0.555 | 1.148 | 151.30 | 40.6 |
| 13.5 | -0.88 | -0.84 | -0.80 | 1.13 | 1.08 | 1.17 | 0.531 | 1.059 | 144.93 | 38.7 |
| 14.0 | -0.78 | -0.72 | -0.69 | 1.03 | 1.00 | 1.06 | 0.516 | 0.997 | 141.43 | 37.3 |
| 14.5 | -0.65 | -0.63 | -0.63 | 0.88 | 0.85 | 0.94 | 0.478 | 0.930 | 136.64 | 37.3 |
| 15.0 | -0.53 | -0.50 | -0.53 | 0.77 | 0.76 | 0.83 | 0.460 | 0.856 | 130.13 | 35.7 |
| 15.5 | -0.44 | -0.40 | -0.43 | 0.71 | 0.70 | 0.74 | 0.454 | 0.792 | 124.45 | 33.8 |
| 16.0 | -0.36 | -0.33 | -0.35 | 0.64 | 0.65 | 0.68 | 0.445 | 0.737 | 119.56 | 32.4 |
| 16.5 | -0.28 | -0.27 | -0.29 | 0.58 | 0.58 | 0.62 | 0.433 | 0.682 | 114.10 | 31.2 |
| 17.0 | -0.22 | -0.20 | -0.23 | 0.53 | 0.53 | 0.57 | 0.429 | 0.630 | 108.54 | 29.6 |
| 17.5 | -0.15 | -0.14 | -0.16 | 0.48 | 0.48 | 0.49 | 0.423 | 0.574 | 101.79 | 28.1 |
| 18.0 | -0.09 | -0.08 | -0.10 | 0.44 | 0.44 | 0.45 | 0.424 | 0.522 | 95.20 | 26.3 |
| 18.5 | -0.04 | -0.04 | -0.05 | 0.40 | 0.40 | 0.40 | 0.424 | 0.472 | 88.55 | 24.6 |
| 19.0 | 0.01 | 0.02 | 0.01 | 0.36 | 0.36 | 0.37 | 0.435 | 0.417 | 80.38 | 22.1 |
| 19.5 | 0.06 | 0.06 | 0.06 | 0.34 | 0.33 | 0.34 | 0.449 | 0.376 | 74.35 | 19.9 |
| 20.0 | 0.10 | 0.10 | 0.10 | 0.31 | 0.30 | 0.31 | 0.458 | 0.334 | 67.72 | 18.2 |
| 20.5 | 0.14 | 0.14 | 0.14 | 0.28 | 0.27 | 0.28 | 0.476 | 0.293 | 60.82 | 15.9 |
| 21.0 | 0.18 | 0.18 | 0.18 | 0.26 | 0.25 | 0.26 | 0.498 | 0.257 | 54.61 | 13.8 |
| 21.5 | 0.22 | 0.22 | 0.21 | 0.24 | 0.23 | 0.24 | 0.519 | 0.229 | 49.91 | 12.0 |
| 22.0 | 0.25 | 0.25 | 0.25 | 0.22 | 0.22 | 0.23 | 0.539 | 0.204 | 45.47 | 10.5 |
| 22.5 | 0.28 | 0.28 | 0.28 | 0.21 | 0.20 | 0.21 | 0.559 | 0.183 | 41.75 | 9.3 |
| 23.0 | 0.30 | 0.31 | 0.30 | 0.19 | 0.19 | 0.19 | 0.575 | 0.166 | 38.66 | 8.3 |

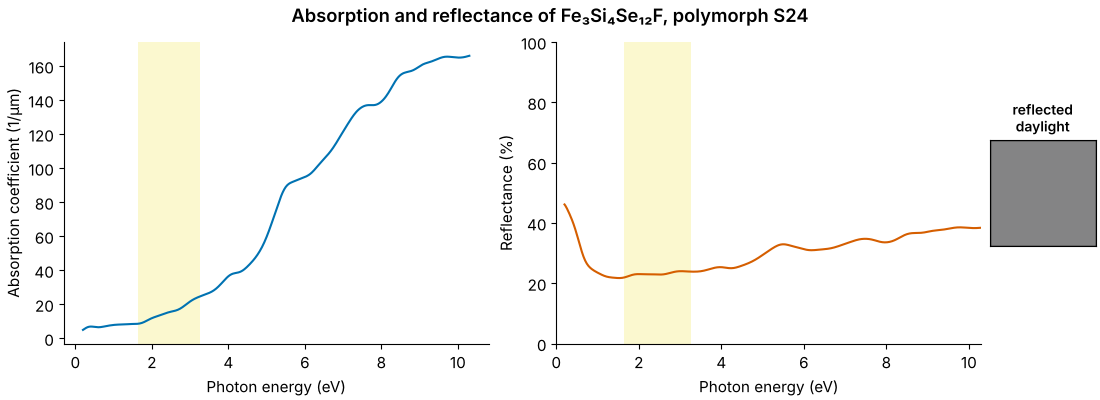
The absorption coefficient of the mean permittivity (left), and the reflectance face on as a mean over polarisations, smoothed by 0.05 eV (middle). Yellow marks the visible range. The square is the colour of reflected daylight.

Reflected daylight has the CIELAB coordinates L* 55, a* 0, b* -1, which is grey.

These are the most prominent peaks of the mean ε₂ between bands below 10 eV, after smoothing by 0.1 eV.

| Energy (eV) | ε₂ |
| --- | --- |
| 5.44 | 8.16 |

#### Energy loss and films

A fast electron loses energy in proportion to −Im(1/ε), which peaks at a plasmon, where ε₁ passes through zero. A peak at which ε₁ stays far from zero comes from transitions between bands, and the main plasmon can lie above the range shown. Local fields, which are left out, move such peaks.

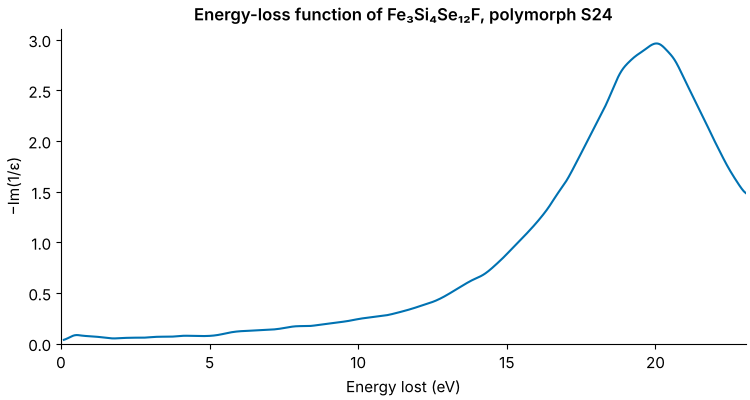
The loss function of the mean permittivity, as fast electrons would see it at small angles, smoothed by 0.1 eV.

| Peak (eV) | −Im(1/ε) | ε₁ there | ε₂ there |
| --- | --- | --- | --- |
| 20.04 | 2.96 | 0.10 | 0.30 |

A free-standing film of thickness d passes the share |(1 − r²) e^(iδ) / (1 − r² e^(2iδ))|² of the light, with r = (√ε − 1)/(√ε + 1) and δ = 2π √ε d/λ. The table gives it in %, for the mean permittivity.

| Wavelength (nm) | 5 nm | 20 nm | 50 nm |
| --- | --- | --- | --- |
| 193 | 40.5 | 8.5 | 0.4 |
| 248 | 47.3 | 15.0 | 3.0 |
| 355 | 69.3 | 30.2 | 17.4 |
| 405 | 72.9 | 33.5 | 19.6 |
| 486 | 79.6 | 41.8 | 24.1 |
| 589 | 83.2 | 47.8 | 26.2 |
| 656 | 85.5 | 52.0 | 28.3 |
| 1064 | 89.8 | 64.7 | 37.7 |
| 1550 | 90.8 | 68.3 | 41.9 |
| 2500 | 91.5 | 71.2 | 46.4 |

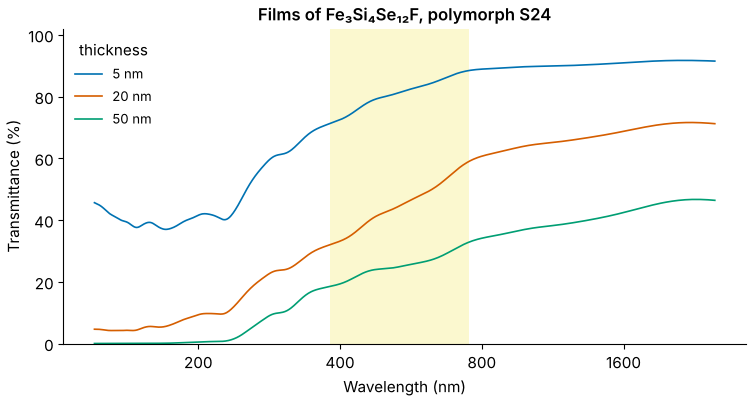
The transmittance of free-standing films of fine grains. Yellow marks the visible range.

#### Error bars

Each value was found again on each mesh alone. Its error bar is their standard deviation. The meshes are close to each other, and all have the same count along a₃, so that covers only part of the sampling's error, and not the smearing, the functional or the assumed damping.

|  | Value | 2×2×2 | 3×2×2 | 3×3×2 | ± |
| --- | --- | --- | --- | --- | --- |
| Plasma edge along y, where ε₁ first rises through zero (eV) | 0.56 | left out | 0.17 | 0.62 | 0.32 |
| Plasma energy of the free electrons, as a root mean square (eV) | 0.69 | left out | 0.65 | 0.73 | 0.05 |
| Greatest principal plasma energy (eV) | 1.17 | left out | 1.11 | 1.23 | 0.09 |
| Reflectance at 193 nm (%) | 31.2 | 31.5 | 31.7 | 30.7 | 0.5 |
| Reflectance at 450 nm (%) | 23.4 | 23.4 | 23.3 | 23.6 | 0.1 |
| Reflectance at 589 nm (%) | 23.0 | 23.4 | 23.0 | 22.7 | 0.4 |
| Reflectance at 1550 nm (%) | 25.4 | 24.6 | 25.7 | 26.2 | 0.8 |

#### Limits

The filling is smeared by 0.2 eV, which lowers the plasma energy of a band not much wider than that. The error bars don't cover it.

Along an axis with only two k-points symmetry can cancel the velocity, so VASP's plasma energy along it is probably too low, and a value near zero isn't a result.

n, k, α, the loss function and the films use the plain mean of ε, which is rough wherever ε₁ has unlike signs along the axes.



Further known sources of error: the limited number of empty bands.

## Molecular dynamics of Fe3Si4Se12F, polymorph S24

Classical molecular dynamics in a learned interatomic potential, by velocity Verlet with stochastic rescaling of the velocities and of the cell, which sample the constant-temperature, constant-pressure ensemble. It asks whether the structure survives heat, where it melts, and how its atoms move. The nuclei are classical, which overstates the heat capacity and the expansion of light or stiffly bound atoms near room temperature, and understates their motion. The potential has no explicit electrons or spins. The runs last tens of picoseconds in small boxes, so surviving them shows that nothing happens quickly, and says nothing of slow decomposition.

### The box

Relaxed again in the learned potential, the cell has 60 atoms, with a = 6.948, b = 9.273 and c = 22.690 Å, α = 99.4°, β = 93.5° and γ = 101.5°. Its volume is 23.446 Å³ per atom, 1.4% less than in r²SCAN+rVV10. This is the smallest cell with its shortest edges, and all directions below refer to it.

| Atom | Element | x | y | z |
| --- | --- | --- | --- | --- |
| 1 | F | 0.1935 | 0.2862 | 0.1813 |
| 2 | F | 0.4285 | 0.8677 | 0.9307 |
| 3 | F | 0.4989 | 0.5906 | 0.1814 |
| 4 | Si | 0.7773 | 0.2294 | 0.0320 |
| 5 | Si | 0.6150 | 0.5900 | 0.2437 |
| 6 | Si | 0.2664 | 0.4380 | 0.9285 |
| 7 | Si | 0.0549 | 0.6590 | 0.7083 |
| 8 | Si | 0.1447 | 0.5623 | 0.0445 |
| 9 | Si | 0.9320 | 0.9306 | 0.2409 |
| 10 | Si | 0.5933 | 0.7721 | 0.9268 |
| 11 | Si | 0.3877 | 0.9918 | 0.7082 |
| 12 | Si | 0.5564 | 0.8953 | 0.0860 |
| 13 | Si | 0.2855 | 0.2646 | 0.2439 |
| 14 | Si | 0.9267 | 0.1030 | 0.9244 |
| 15 | Si | 0.7217 | 0.3257 | 0.7083 |
| 16 | Fe | 0.1274 | 0.1756 | 0.3817 |
| 17 | Fe | 0.1746 | 0.3059 | 0.6370 |
| 18 | Fe | 0.3367 | 0.3814 | 0.4865 |
| 19 | Fe | 0.4580 | 0.5070 | 0.3817 |
| 20 | Fe | 0.5075 | 0.6389 | 0.6369 |
| 21 | Fe | 0.6720 | 0.7167 | 0.4867 |
| 22 | Fe | 0.7905 | 0.8394 | 0.3831 |
| 23 | Fe | 0.8408 | 0.9726 | 0.6371 |
| 24 | Fe | 0.0022 | 0.0485 | 0.4870 |
| 25 | Se | 0.0109 | 0.0925 | 0.0213 |
| 26 | Se | 0.8184 | 0.5983 | 0.4064 |
| 27 | Se | 0.9853 | 0.4806 | 0.7672 |
| 28 | Se | 0.6185 | 0.3500 | 0.2517 |
| 29 | Se | 0.1326 | 0.5626 | 0.6163 |
| 30 | Se | 0.1326 | 0.3788 | 0.3167 |
| 31 | Se | 0.4941 | 0.5405 | 0.8703 |
| 32 | Se | 0.6339 | 0.5237 | 0.5491 |
| 33 | Se | 0.8910 | 0.4548 | 0.0942 |
| 34 | Se | 0.9834 | 0.2938 | 0.4652 |
| 35 | Se | 0.8046 | 0.7821 | 0.7053 |
| 36 | Se | 0.0579 | 0.5951 | 0.9499 |
| 37 | Se | 0.3681 | 0.4189 | 0.0233 |
| 38 | Se | 0.1451 | 0.9287 | 0.4058 |
| 39 | Se | 0.3176 | 0.8144 | 0.7673 |
| 40 | Se | 0.9407 | 0.6867 | 0.2408 |
| 41 | Se | 0.4660 | 0.8958 | 0.6162 |
| 42 | Se | 0.4728 | 0.7133 | 0.3169 |
| 43 | Se | 0.8275 | 0.8676 | 0.8697 |
| 44 | Se | 0.9686 | 0.8565 | 0.5499 |
| 45 | Se | 0.2550 | 0.7820 | 0.1110 |
| 46 | Se | 0.3174 | 0.6269 | 0.4653 |
| 47 | Se | 0.1383 | 0.1156 | 0.7054 |
| 48 | Se | 0.7014 | 0.7484 | 0.0207 |
| 49 | Se | 0.4828 | 0.2617 | 0.4067 |
| 50 | Se | 0.6520 | 0.1467 | 0.7668 |
| 51 | Se | 0.2681 | 0.0199 | 0.2484 |
| 52 | Se | 0.7994 | 0.2295 | 0.6162 |
| 53 | Se | 0.8025 | 0.0425 | 0.3221 |
| 54 | Se | 0.1615 | 0.2078 | 0.8691 |
| 55 | Se | 0.3007 | 0.1900 | 0.5494 |
| 56 | Se | 0.4930 | 0.1148 | 0.0664 |
| 57 | Se | 0.6477 | 0.9599 | 0.4657 |
| 58 | Se | 0.4718 | 0.4490 | 0.7056 |
| 59 | Se | 0.6908 | 0.2393 | 0.9346 |
| 60 | Se | 0.7796 | 0.0185 | 0.1665 |

It was repeated 2×2×1 times, which gives 240 atoms and a box 13.6 Å wide at its narrowest. The time step was 2 fs, set by the lightest atom.

### Heating until it flows

Three independent runs began at 100 K and were heated at 20 K/ps at zero pressure, with the cell free to change size and shape. The first run's table has every element. Each row is a mean over 2 ps. An element's order is the projection of its 20 strongest Bragg amplitudes on those of the crystal at rest, Re Σ F(hkl) F₀(hkl)* / Σ |F₀(hkl)|². Vibration lowers it gently, and melting takes it to 0. Its move is the mean squared shift, in Å², of its atoms' mean positions since two rows before. The order counts as lost from where its mean over the atoms stays under 0.25, which sliding layers or turning groups can bring about too. The box flows from where every element's move stays over 1.5 Å².

| T (K) | Enthalpy (meV/atom) | V (Å³/atom) | F order | Si order | Fe order | Se order | Mean order | F move | Si move | Fe move | Se move |
| --- | --- | --- | --- | --- | --- | --- | --- | --- | --- | --- | --- |
| 120 | 0.0 | 23.517 | 0.98 | 0.98 | 0.99 | 0.96 | 0.97 | 0.00 | 0.00 | 0.00 | 0.00 |
| 160 | 10.0 | 23.577 | 0.97 | 0.98 | 0.98 | 0.95 | 0.96 | 0.00 | 0.00 | 0.00 | 0.00 |
| 200 | 20.6 | 23.656 | 0.96 | 0.97 | 0.98 | 0.93 | 0.94 | 0.01 | 0.00 | 0.00 | 0.01 |
| 240 | 30.6 | 23.860 | 0.94 | 0.95 | 0.97 | 0.91 | 0.93 | 0.01 | 0.00 | 0.00 | 0.01 |
| 280 | 40.2 | 23.717 | 0.94 | 0.97 | 0.97 | 0.93 | 0.95 | 0.02 | 0.01 | 0.00 | 0.01 |
| 320 | 54.2 | 23.855 | 0.90 | 0.85 | 0.96 | 0.83 | 0.86 | 0.09 | 0.08 | 0.01 | 0.08 |
| 360 | 64.3 | 23.825 | 0.92 | 0.93 | 0.97 | 0.90 | 0.91 | 0.01 | 0.01 | 0.00 | 0.01 |
| 400 | 74.4 | 23.985 | 0.93 | 0.94 | 0.96 | 0.88 | 0.91 | 0.06 | 0.06 | 0.01 | 0.06 |
| 440 | 90.8 | 23.904 | 0.88 | 0.88 | 0.95 | 0.81 | 0.85 | 0.04 | 0.03 | 0.01 | 0.04 |
| 480 | 96.9 | 24.048 | 0.90 | 0.93 | 0.94 | 0.81 | 0.86 | 0.04 | 0.01 | 0.00 | 0.04 |
| 520 | 107.3 | 24.031 | 0.83 | 0.85 | 0.93 | 0.75 | 0.80 | 0.06 | 0.02 | 0.01 | 0.04 |
| 560 | 121.0 | 24.166 | 0.77 | 0.63 | 0.92 | 0.62 | 0.68 | 0.22 | 0.34 | 0.01 | 0.31 |
| 600 | 126.9 | 24.560 | 0.82 | 0.83 | 0.92 | 0.68 | 0.75 | 0.03 | 0.02 | 0.01 | 0.04 |
| 640 | 143.5 | 24.302 | 0.76 | 0.71 | 0.91 | 0.63 | 0.70 | 0.03 | 0.03 | 0.01 | 0.03 |
| 680 | 146.5 | 24.547 | 0.80 | 0.81 | 0.91 | 0.67 | 0.74 | 0.02 | 0.01 | 0.00 | 0.02 |
| 720 | 163.2 | 24.450 | 0.83 | 0.89 | 0.91 | 0.75 | 0.80 | 0.11 | 0.14 | 0.02 | 0.16 |
| 760 | 171.9 | 24.752 | 0.82 | 0.83 | 0.89 | 0.68 | 0.75 | 0.03 | 0.01 | 0.01 | 0.01 |
| 800 | 182.3 | 24.894 | 0.77 | 0.65 | 0.89 | 0.59 | 0.66 | 0.11 | 0.22 | 0.01 | 0.25 |
| 840 | 201.1 | 24.898 | 0.77 | 0.76 | 0.88 | 0.64 | 0.70 | 0.06 | 0.04 | 0.01 | 0.05 |
| 880 | 193.9 | 24.538 | 0.78 | 0.75 | 0.88 | 0.62 | 0.69 | 0.06 | 0.04 | 0.01 | 0.06 |
| 920 | 222.7 | 24.628 | 0.72 | 0.61 | 0.85 | 0.56 | 0.62 | 0.06 | 0.05 | 0.02 | 0.08 |
| 960 | 241.3 | 24.545 | 0.75 | 0.82 | 0.86 | 0.63 | 0.71 | 0.09 | 0.09 | 0.04 | 0.10 |
| 1000 | 239.1 | 24.543 | 0.72 | 0.82 | 0.84 | 0.59 | 0.68 | 0.28 | 0.39 | 0.04 | 0.33 |
| 1040 | 246.9 | 24.645 | 0.68 | 0.79 | 0.83 | 0.58 | 0.66 | 0.05 | 0.03 | 0.02 | 0.06 |
| 1080 | 271.7 | 24.964 | 0.69 | 0.73 | 0.81 | 0.56 | 0.64 | 0.08 | 0.10 | 0.03 | 0.10 |
| 1120 | 275.0 | 25.158 | 0.70 | 0.79 | 0.76 | 0.54 | 0.63 | 0.12 | 0.16 | 0.05 | 0.18 |
| 1160 | 291.8 | 25.113 | 0.72 | 0.74 | 0.78 | 0.55 | 0.63 | 0.08 | 0.03 | 0.04 | 0.06 |
| 1200 | 298.8 | 24.782 | 0.65 | 0.55 | 0.78 | 0.51 | 0.57 | 0.71 | 0.89 | 0.16 | 0.68 |
| 1240 | 305.9 | 24.803 | 0.73 | 0.74 | 0.79 | 0.56 | 0.64 | 0.12 | 0.03 | 0.14 | 0.07 |
| 1280 | 347.0 | 25.378 | 0.70 | 0.64 | 0.70 | 0.48 | 0.55 | 0.14 | 0.12 | 0.19 | 0.13 |
| 1320 | 332.5 | 25.224 | 0.59 | 0.57 | 0.76 | 0.42 | 0.51 | 0.13 | 0.09 | 0.13 | 0.11 |
| 1360 | 358.1 | 25.127 | 0.67 | 0.65 | 0.76 | 0.54 | 0.60 | 0.14 | 0.08 | 0.19 | 0.11 |
| 1400 | 364.2 | 25.603 | 0.59 | 0.64 | 0.74 | 0.51 | 0.58 | 0.76 | 0.24 | 0.20 | 0.31 |
| 1440 | 387.4 | 25.871 | 0.60 | 0.62 | 0.62 | 0.40 | 0.49 | 0.28 | 0.12 | 0.35 | 0.18 |
| 1480 | 413.7 | 26.946 | 0.50 | 0.59 | 0.43 | 0.34 | 0.41 | 0.45 | 0.20 | 1.70 | 0.40 |
| 1520 | 442.1 | 26.553 | 0.43 | 0.54 | 0.33 | 0.28 | 0.35 | 1.29 | 0.38 | 3.54 | 0.77 |
| 1560 | 459.9 | 26.890 | 0.40 | 0.54 | 0.21 | 0.25 | 0.31 | 1.39 | 0.36 | 4.94 | 1.72 |
| 1600 | 470.1 | 27.266 | 0.38 | 0.51 | 0.10 | 0.17 | 0.24 | 1.63 | 0.39 | 5.36 | 1.65 |
| 1640 | 494.0 | 26.902 | 0.25 | 0.35 | 0.06 | 0.07 | 0.13 | 2.43 | 0.71 | 11.10 | 2.77 |
| 1680 | 501.6 | 28.040 | 0.26 | 0.31 | 0.05 | 0.11 | 0.15 | 2.24 | 0.77 | 11.21 | 3.08 |
| 1720 | 537.4 | 29.012 | 0.18 | 0.09 | 0.06 | 0.01 | 0.04 | 3.14 | 1.83 | 11.83 | 4.67 |
| 1760 | 549.3 | 29.245 | 0.23 | 0.23 | 0.06 | 0.04 | 0.09 | 2.14 | 3.09 | 13.01 | 5.78 |
| 1800 | 576.5 | 28.880 | 0.19 | 0.06 | 0.02 | 0.03 | 0.04 | 2.65 | 2.06 | 10.51 | 5.58 |
| 1840 | 596.9 | 28.345 | 0.21 | 0.17 | 0.02 | 0.03 | 0.06 | 4.32 | 2.65 | 15.39 | 6.60 |
| 1880 | 614.5 | 29.281 | 0.19 | 0.06 | 0.03 | 0.01 | 0.03 | 4.13 | 3.30 | 16.19 | 7.25 |

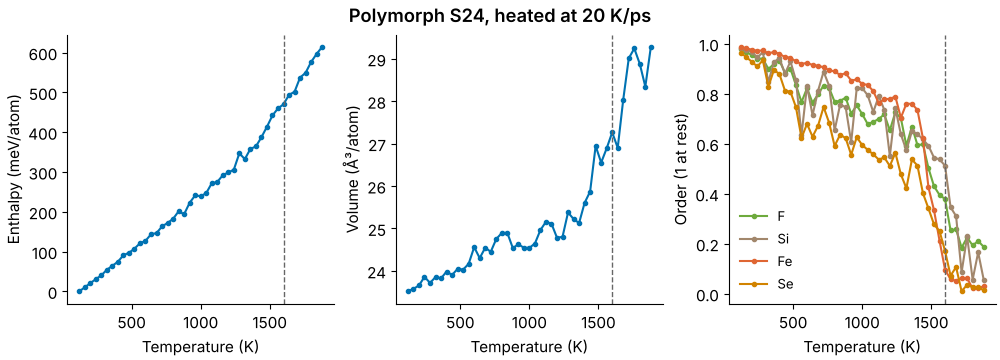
The enthalpy (from the first point), volume and each element's order as polymorph S24 is heated at 20 K/ps in the learned potential. The dashed line, at 1600 K, is where the order's mean over the atoms falls under 0.25 for good.

Heated at 20 K/ps, the crystal lost its order at about 1600 K, and all its atoms flowed from about 1720 K. A perfect crystal with no surface superheats at this rate, so it would melt below where it flowed.

Another run, with the order's mean over the atoms, and the least move among the elements:

| T (K) | Enthalpy (meV/atom) | V (Å³/atom) | Mean order | Move |
| --- | --- | --- | --- | --- |
| 120 | 0.0 | 23.590 | 0.97 | 0.00 |
| 160 | 12.6 | 23.666 | 0.96 | 0.00 |
| 200 | 22.7 | 23.629 | 0.96 | 0.00 |
| 240 | 32.3 | 23.528 | 0.95 | 0.00 |
| 280 | 45.1 | 23.762 | 0.94 | 0.00 |
| 320 | 53.2 | 23.864 | 0.89 | 0.00 |
| 360 | 67.0 | 23.873 | 0.92 | 0.00 |
| 400 | 76.7 | 23.889 | 0.92 | 0.01 |
| 440 | 86.5 | 23.707 | 0.90 | 0.00 |
| 480 | 98.1 | 24.004 | 0.89 | 0.00 |
| 520 | 105.7 | 24.242 | 0.85 | 0.00 |
| 560 | 117.0 | 24.176 | 0.85 | 0.00 |
| 600 | 136.3 | 24.224 | 0.72 | 0.01 |
| 640 | 137.9 | 24.639 | 0.69 | 0.02 |
| 680 | 148.7 | 24.630 | 0.71 | 0.01 |
| 720 | 166.5 | 24.708 | 0.66 | 0.01 |
| 760 | 173.5 | 24.656 | 0.72 | 0.01 |
| 800 | 178.3 | 24.894 | 0.74 | 0.01 |
| 840 | 199.5 | 25.085 | 0.59 | 0.03 |
| 880 | 215.4 | 24.798 | 0.68 | 0.01 |
| 920 | 218.2 | 24.789 | 0.63 | 0.01 |
| 960 | 236.5 | 24.683 | 0.72 | 0.01 |
| 1000 | 245.7 | 24.773 | 0.61 | 0.04 |
| 1040 | 256.9 | 25.418 | 0.63 | 0.03 |
| 1080 | 278.5 | 25.477 | 0.59 | 0.09 |
| 1120 | 281.8 | 24.970 | 0.65 | 0.04 |
| 1160 | 297.5 | 24.700 | 0.63 | 0.10 |
| 1200 | 300.4 | 24.879 | 0.65 | 0.03 |
| 1240 | 323.7 | 24.730 | 0.64 | 0.05 |
| 1280 | 336.3 | 24.970 | 0.50 | 0.14 |
| 1320 | 349.6 | 25.478 | 0.54 | 0.08 |
| 1360 | 365.3 | 25.793 | 0.53 | 0.07 |
| 1400 | 385.2 | 25.920 | 0.34 | 1.13 |
| 1440 | 404.9 | 26.026 | 0.30 | 0.34 |
| 1480 | 429.0 | 26.455 | 0.15 | 0.82 |
| 1520 | 446.9 | 26.913 | 0.25 | 0.51 |
| 1560 | 475.9 | 28.059 | 0.20 | 2.16 |
| 1600 | 484.9 | 29.166 | 0.07 | 3.25 |
| 1640 | 510.9 | 29.265 | 0.04 | 3.31 |
| 1680 | 527.1 | 29.263 | 0.03 | 2.31 |
| 1720 | 539.5 | 29.574 | 0.04 | 3.65 |
| 1760 | 576.2 | 30.288 | 0.02 | 5.50 |

Another run, with the order's mean over the atoms, and the least move among the elements:

| T (K) | Enthalpy (meV/atom) | V (Å³/atom) | Mean order | Move |
| --- | --- | --- | --- | --- |
| 120 | 0.0 | 23.574 | 0.98 | 0.00 |
| 160 | 9.5 | 23.661 | 0.97 | 0.00 |
| 200 | 19.2 | 23.647 | 0.95 | 0.00 |
| 240 | 29.5 | 23.778 | 0.93 | 0.00 |
| 280 | 41.2 | 23.900 | 0.91 | 0.00 |
| 320 | 50.5 | 23.872 | 0.91 | 0.00 |
| 360 | 63.3 | 23.978 | 0.89 | 0.01 |
| 400 | 72.1 | 23.945 | 0.86 | 0.01 |
| 440 | 83.4 | 23.947 | 0.91 | 0.00 |
| 480 | 93.0 | 24.006 | 0.76 | 0.01 |
| 520 | 106.5 | 24.208 | 0.77 | 0.02 |
| 560 | 113.7 | 24.350 | 0.72 | 0.01 |
| 600 | 125.1 | 24.097 | 0.64 | 0.02 |
| 640 | 128.2 | 24.067 | 0.59 | 0.01 |
| 680 | 151.2 | 24.148 | 0.57 | 0.02 |
| 720 | 163.9 | 24.236 | 0.54 | 0.01 |
| 760 | 169.9 | 24.220 | 0.59 | 0.03 |
| 800 | 182.7 | 24.154 | 0.69 | 0.04 |
| 840 | 191.3 | 24.257 | 0.73 | 0.03 |
| 880 | 208.1 | 24.681 | 0.71 | 0.03 |
| 920 | 209.7 | 24.777 | 0.59 | 0.01 |
| 960 | 225.3 | 24.986 | 0.69 | 0.02 |
| 1000 | 245.9 | 24.893 | 0.66 | 0.02 |
| 1040 | 253.3 | 25.204 | 0.63 | 0.03 |
| 1080 | 262.3 | 25.121 | 0.64 | 0.04 |
| 1120 | 285.7 | 25.113 | 0.63 | 0.15 |
| 1160 | 285.1 | 25.114 | 0.67 | 0.09 |
| 1200 | 295.2 | 25.026 | 0.53 | 0.16 |
| 1240 | 311.2 | 25.303 | 0.62 | 0.04 |
| 1280 | 334.2 | 25.266 | 0.52 | 0.08 |
| 1320 | 353.5 | 25.729 | 0.45 | 0.38 |
| 1360 | 361.1 | 25.958 | 0.36 | 0.41 |
| 1400 | 382.2 | 25.528 | 0.33 | 0.16 |
| 1440 | 416.3 | 26.613 | 0.37 | 0.32 |
| 1480 | 440.0 | 26.776 | 0.34 | 0.77 |
| 1520 | 449.2 | 26.699 | 0.32 | 0.29 |
| 1560 | 459.5 | 27.091 | 0.29 | 0.46 |
| 1600 | 464.2 | 26.730 | 0.22 | 0.67 |
| 1640 | 494.8 | 27.672 | 0.20 | 0.79 |
| 1680 | 511.7 | 28.061 | 0.19 | 0.58 |
| 1720 | 537.3 | 28.355 | 0.15 | 1.98 |
| 1760 | 557.9 | 29.362 | 0.08 | 3.72 |
| 1800 | 595.3 | 30.308 | 0.07 | 2.39 |
| 1840 | 602.1 | 30.001 | 0.11 | 2.67 |
| 1880 | 615.0 | 30.224 | 0.08 | 4.11 |
| 1920 | 632.7 | 29.865 | 0.03 | 3.56 |

Read in the same way, the runs give:

| Run | Order lost (K) | Flows (K) |
| --- | --- | --- |
| 1 | 1600 | 1720 |
| 2 | 1480 | 1560 |
| 3 | 1600 | 1720 |

Over 3 independent heating runs the order was lost at 1560 ± 40 K. That error is the runs' scatter, and leaves out the potential's own. It is the standard error of the mean, or half the step between rows if that is larger.

### The crystal beside its own melt

A second copy of the box was melted, and cooled to 1200 K. That melt and the crystal were each followed there for 8 ps at zero pressure. The enthalpy is from the crystal at rest. Errors are from five blocks, and are doubled, since blocks so short are correlated.

|  | Enthalpy (meV/atom) | V (Å³/atom) |
| --- | --- | --- |
| Crystal | 326.4 ± 7.9 | 24.871 ± 0.109 |
| Melt | 420.6 ± 8.8 | 29.914 ± 0.207 |

So the heat of melting at that temperature is 420.6 − 326.4 = 94 ± 12 meV per atom, and the volume changes by 29.914/24.871 − 1 = 20%. A melt that is thick at that temperature may not have had time to settle, which those errors leave out.

A surface takes away the barrier to melting, so such a melt was stacked on a slab of the crystal 45.3 Å thick, cut across the c axis where that leaves the least dipole. That gave 720 atoms, 73.3 Å long, with two interfaces of 262 Å². Copies settled for 4 ps at each temperature and then ran for 40 ps at zero pressure. Melting takes up heat and freezing gives it out, so the enthalpy shows which side grows. The table has it in meV per atom, from the mean of each run's first three values.

| Time (ps) | 960 K | 1080 K | 1200 K | 1320 K | 1440 K | 1570 K |
| --- | --- | --- | --- | --- | --- | --- |
| 1 | 2.1 | 2.2 | 3.1 | -3.9 | -4.5 | -6.3 |
| 3 | -2.2 | 1.3 | 1.4 | -1.2 | -3.4 | 5.5 |
| 5 | 0.1 | -3.5 | -4.5 | 5.1 | 7.9 | 0.8 |
| 7 | -1.6 | -7.9 | 5.0 | 3.9 | 10.5 | 12.9 |
| 9 | -5.8 | -4.6 | -7.4 | -4.8 | 12.8 | 20.7 |
| 11 | -8.4 | -2.8 | -13.6 | -4.5 | 19.7 | 8.5 |
| 13 | -9.5 | -2.3 | -6.3 | -1.7 | 16.0 | 7.6 |
| 15 | -10.9 | -14.2 | -6.2 | -2.4 | 25.4 | 19.0 |
| 17 | -8.5 | -13.4 | -5.9 | -0.2 | 20.4 | 14.6 |
| 19 | -6.5 | -7.6 | -5.5 | 8.3 | 31.6 | 23.7 |
| 21 | -13.7 | -15.2 | -5.2 | 0.3 | 20.5 | 13.6 |
| 23 | -14.4 | -13.6 | 1.5 | 11.8 | 22.7 | 2.8 |
| 25 | -17.2 | -13.3 | -0.6 | 10.1 | 21.4 | 15.8 |
| 27 | -14.0 | -14.1 | 4.6 | 18.5 | 34.5 | 5.2 |
| 29 | -17.2 | -11.4 | 1.8 | 15.4 | 25.4 | 11.6 |
| 31 | -11.9 | -11.0 | 5.0 | 22.9 | 17.5 | 22.0 |
| 33 | -18.3 | -14.4 | -0.7 | 24.5 | 34.9 | 16.8 |
| 35 | -14.4 | -16.3 | -0.7 | 27.7 | 29.5 | 22.4 |
| 37 | -12.6 | -6.5 | 9.6 | 23.8 | 25.9 | 25.5 |
| 39 | -17.4 | -0.3 | 17.6 | 27.1 | 27.3 | 15.0 |

The mean of the last three values, over the heat of melting of 94 meV per atom, is the run's rise, which is about the share of the box that melted between those times. It misses what melted sooner, so it can be small in a hot run whose slab has gone. Its error is from the scatter between successive values, taken 1.6 times since they are correlated. The table also gives the share of each element's atoms in the slab that ended within 1.5 Å of where they began, and the share of the melt's atoms within 0.7 Å of the crystal's lattice, carried on beyond its faces, at the start and at the end. A run melts if its rise is over 6% and over twice its error. If instead no element kept 30% of its places, its slab counts as gone, by melting while it settled, provided that a colder run melted. Otherwise it has only left its places, as sliding would do too. It grows if half the melt ends on the lattice, or if the enthalpy fell by 6% and the share on the lattice rose by 10 points, since a cold melt also gives out heat by relaxing.

| T (K) | Rise (%) | F kept (%) | Si kept (%) | Fe kept (%) | Se kept (%) | Melt on the lattice (%) | Verdict |
| --- | --- | --- | --- | --- | --- | --- | --- |
| 960 | -16 ± 3 | 0 | 0 | 0 | 0 | 5 to 2 | left its places |
| 1080 | -8 ± 5 | 92 | 88 | 88 | 89 | 2 to 5 | steady |
| 1200 | 9 ± 6 | 0 | 1 | 4 | 2 | 3 to 1 | left its places |
| 1320 | 28 ± 5 | 0 | 0 | 3 | 5 | 4 to 2 | melts |
| 1440 | 29 ± 8 | 0 | 1 | 1 | 1 | 2 to 1 | melts |
| 1570 | 22 ± 9 | 0 | 4 | 0 | 1 | 2 to 2 | melts |

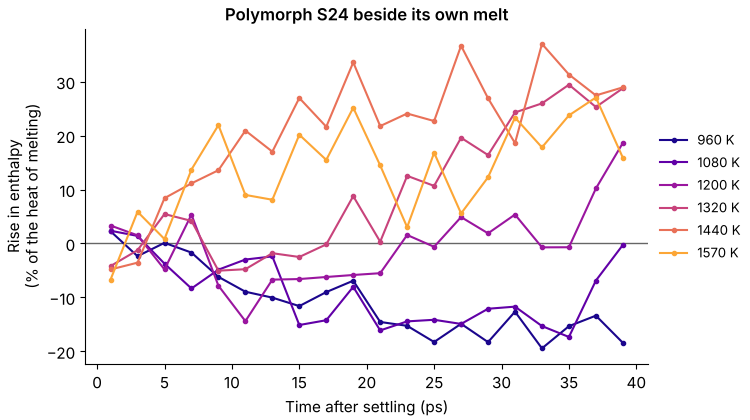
The enthalpy of a box of polymorph S24 and its melt against time, at 6 temperatures, from each run's start and as a share of the heat of melting. A rising line is melting, and a falling one is growth or a relaxing melt. A level line is a slab that neither melts nor grows, or one that has already gone.

Beside its own melt it melted from 1320 K, and at 1200 K did not clearly melt in 40 ps. It was never seen to grow, so the melting point may be well below 1320 K, and below runs in which the slab stood. A complex crystal grows far more slowly than it melts, and a slab this thin can melt a little below the bulk. This is melting to a liquid of the same composition, and a real sample may first split into other compounds, which takes longer than any of these runs.

### Runs at fixed temperatures

Independent runs began from the crystal at rest. Each settled for 10 ps and was measured for 20 ps at zero pressure, and then ran for 20 ps in its mean cell with a weak thermostat, so that the vibrations are undisturbed. The temperatures were chosen from the runs above. The enthalpy is measured from the crystal at rest, and errors are from five blocks.

| T set (K) | T found (K) | Enthalpy (meV/atom) | V (Å³/atom) | a (Å) | b (Å) | c (Å) | α (°) | β (°) | γ (°) |
| --- | --- | --- | --- | --- | --- | --- | --- | --- | --- |
| 300 | 306 | 80.3 ± 0.8 | 23.919 ± 0.042 | 7.037 ± 0.018 | 9.285 ± 0.023 | 23.012 ± 0.037 | 100.74 ± 0.22 | 95.24 ± 0.26 | 101.38 ± 0.06 |
| 500 | 503 | 133.3 ± 1.6 | 24.172 ± 0.057 | 7.078 ± 0.012 | 9.344 ± 0.015 | 22.723 ± 0.038 | 98.39 ± 0.38 | 92.99 ± 0.40 | 101.66 ± 0.07 |
| 700 | 703 | 187.7 ± 1.1 | 24.383 ± 0.046 | 7.096 ± 0.014 | 9.298 ± 0.021 | 23.091 ± 0.054 | 99.72 ± 0.30 | 94.26 ± 0.29 | 101.29 ± 0.15 |
| 900 | 907 | 246.0 ± 2.5 | 24.623 ± 0.088 | 7.106 ± 0.028 | 9.369 ± 0.026 | 23.489 ± 0.135 | 102.22 ± 0.79 | 96.48 ± 0.60 | 101.41 ± 0.16 |
| 1100 | 1097 | 301.9 ± 3.9 | 24.754 ± 0.057 | 7.148 ± 0.008 | 9.457 ± 0.026 | 22.783 ± 0.112 | 97.96 ± 0.58 | 92.82 ± 0.70 | 102.07 ± 0.25 |

A run that is still changing shows a drift. These are successive tenths of each measured stretch, as the enthalpy in meV per atom and V in Å³ per atom.

| Tenth | 300 K | 500 K | 700 K | 900 K | 1100 K |
| --- | --- | --- | --- | --- | --- |
| 1 | 78.3, 23.900 | 135.3, 24.253 | 186.3, 24.569 | 244.0, 24.501 | 300.8, 24.891 |
| 2 | 77.8, 23.912 | 134.6, 24.249 | 191.6, 24.497 | 241.8, 24.411 | 298.4, 24.489 |
| 3 | 81.7, 23.940 | 132.4, 24.378 | 188.7, 24.314 | 254.1, 25.165 | 298.0, 24.604 |
| 4 | 80.9, 23.821 | 125.4, 24.288 | 189.0, 24.475 | 253.1, 24.759 | 303.7, 24.657 |
| 5 | 81.8, 23.821 | 131.6, 24.205 | 182.4, 24.331 | 249.0, 24.708 | 318.3, 24.708 |
| 6 | 80.1, 23.810 | 129.9, 23.905 | 183.9, 24.396 | 231.6, 24.365 | 314.4, 25.222 |
| 7 | 82.0, 23.788 | 137.7, 24.129 | 187.4, 24.130 | 247.8, 24.698 | 301.9, 24.696 |
| 8 | 82.6, 24.060 | 138.3, 24.251 | 189.3, 24.363 | 238.5, 24.396 | 284.1, 24.812 |
| 9 | 80.5, 24.061 | 135.9, 24.000 | 187.9, 24.221 | 238.8, 24.606 | 297.7, 24.536 |
| 10 | 77.7, 24.076 | 131.4, 24.063 | 190.3, 24.538 | 261.6, 24.620 | 302.0, 24.930 |

Straight lines were put through the runs at 300, 500, 700 and 900 K. They take the two coldest runs, and further ones for as long as the framework stands, no element diffuses and the relaxed frame stays within 3 meV per atom of the coldest's (below). A line's slope is Σ (T − T̄) y / Σ (T − T̄)², where T is the temperature found and Σ (T − T̄)² = 200613 K². With y = ln V, the volume's expansion is 9.587/200613 = 48 ± 6 × 10⁻⁶/K. The same for a, b and c gives 16 ± 7, 11 ± 8 and 39 ± 25 × 10⁻⁶/K. With y the enthalpy in meV, the heat capacity is 55244/200613 = 0.2754 meV/K per atom, or 3.20 ± 0.05 k. The errors are from the blocks' errors, or from the points' scatter about the line where that is larger. These are means over that range with classical nuclei, and a classical harmonic crystal has exactly 3 k.

### Whether it survives

The last frame of each run was relaxed at 0 K, cell and all. A crystal that only vibrated returns to its starting energy, one that gathered defects ends above it, and an end below it is a lower structure or distortion that this box can hold. The framework counts as standing if the order's mean over the atoms is over 0.2 and some element's is over 0.3.

| T (K) | F order | Si order | Fe order | Se order | Mean order | Relaxed energy (meV/atom) | Relaxed V (Å³/atom) | Atoms off their sites |
| --- | --- | --- | --- | --- | --- | --- | --- | --- |
| 300 | 0.83 | 0.77 | 0.95 | 0.69 | 0.75 | 0.0 | 23.600 | 8 Si, 28 Se |
| 500 | 0.73 | 0.44 | 0.91 | 0.60 | 0.62 | 0.6 | 23.481 | 4 F, 24 Si, 48 Se |
| 700 | 0.79 | 0.77 | 0.91 | 0.66 | 0.73 | 0.5 | 23.656 | 8 Si, 20 Se |
| 900 | 0.72 | 0.78 | 0.82 | 0.57 | 0.66 | 0.2 | 23.493 | 12 Si, 12 Fe, 28 Se |
| 1100 | 0.68 | 0.47 | 0.76 | 0.49 | 0.54 | 3.0 | 23.481 | 4 F, 24 Si, 1 Fe, 48 Se |

The framework stood for 50 ps at 300, 500, 700, 900 and 1100 K. That from 1100 K ended 3.0 meV per atom above the starting structure, with 77 atoms more than 0.7 Å from any starting site of their element, and 500 and 700 K gave a higher state too. That from 900 K ended level with the starting structure, with 52 atoms more than 0.7 Å from any starting site of their element, and 300 K gave such a state too. Most Si atoms were at some time over 1 Å from their first site at 1100 K, though no D was resolved. Wide swings, groups that turn or tilt, and a few hops can each do that. Most Se atoms were at some time over 1 Å from their first site at 1100 K, though no D was resolved. Wide swings, groups that turn or tilt, and a few hops can each do that. No element's own diffusion was resolved while the framework stood.

### Thermal motion

The atoms' paths were followed over the last 40 ps of each run.

The mean squared displacement of F, in Å²:

| Time (ps) | 300 K | 500 K | 700 K | 900 K | 1100 K |
| --- | --- | --- | --- | --- | --- |
| 0.05 | 0.064 | 0.106 | 0.152 | 0.184 | 0.236 |
| 0.10 | 0.134 | 0.215 | 0.311 | 0.388 | 0.477 |
| 0.15 | 0.157 | 0.245 | 0.358 | 0.453 | 0.532 |
| 0.25 | 0.248 | 0.405 | 0.583 | 0.725 | 0.870 |
| 0.45 | 0.259 | 0.416 | 0.648 | 0.832 | 0.965 |
| 0.75 | 0.269 | 0.404 | 0.606 | 0.830 | 1.001 |
| 1.35 | 0.248 | 0.398 | 0.593 | 0.774 | 1.033 |
| 2.30 | 0.243 | 0.443 | 0.598 | 0.791 | 1.016 |
| 4.00 | 0.284 | 0.439 | 0.655 | 0.745 | 1.058 |
| 6.00 | 0.261 | 0.455 | 0.707 | 0.810 | 1.126 |
| 8.00 | 0.273 | 0.501 | 0.701 | 0.813 | 1.051 |
| 10.00 | 0.277 | 0.457 | 0.612 | 0.824 | 0.992 |
| 12.00 | 0.289 | 0.468 | 0.648 | 0.926 | 0.966 |
| 14.00 | 0.326 | 0.503 | 0.748 | 0.894 | 1.154 |
| 16.00 | 0.324 | 0.589 | 0.816 | 0.892 | 1.194 |

The mean squared displacement of Si, in Å²:

| Time (ps) | 300 K | 500 K | 700 K | 900 K | 1100 K |
| --- | --- | --- | --- | --- | --- |
| 0.05 | 0.023 | 0.039 | 0.058 | 0.074 | 0.096 |
| 0.10 | 0.042 | 0.067 | 0.097 | 0.123 | 0.152 |
| 0.15 | 0.060 | 0.098 | 0.145 | 0.187 | 0.232 |
| 0.25 | 0.080 | 0.132 | 0.193 | 0.247 | 0.308 |
| 0.45 | 0.105 | 0.173 | 0.256 | 0.325 | 0.417 |
| 0.75 | 0.115 | 0.185 | 0.262 | 0.351 | 0.472 |
| 1.35 | 0.131 | 0.214 | 0.293 | 0.371 | 0.554 |
| 2.30 | 0.118 | 0.261 | 0.329 | 0.369 | 0.572 |
| 4.00 | 0.136 | 0.272 | 0.427 | 0.343 | 0.539 |
| 6.00 | 0.137 | 0.294 | 0.440 | 0.372 | 0.570 |
| 8.00 | 0.151 | 0.327 | 0.374 | 0.373 | 0.567 |
| 10.00 | 0.163 | 0.283 | 0.320 | 0.379 | 0.561 |
| 12.00 | 0.173 | 0.274 | 0.325 | 0.354 | 0.444 |
| 14.00 | 0.195 | 0.331 | 0.433 | 0.404 | 0.626 |
| 16.00 | 0.204 | 0.373 | 0.495 | 0.381 | 0.588 |

The mean squared displacement of Fe, in Å²:

| Time (ps) | 300 K | 500 K | 700 K | 900 K | 1100 K |
| --- | --- | --- | --- | --- | --- |
| 0.05 | 0.027 | 0.044 | 0.064 | 0.084 | 0.097 |
| 0.10 | 0.059 | 0.098 | 0.147 | 0.204 | 0.238 |
| 0.15 | 0.076 | 0.127 | 0.196 | 0.287 | 0.337 |
| 0.25 | 0.120 | 0.196 | 0.302 | 0.448 | 0.518 |
| 0.45 | 0.104 | 0.168 | 0.274 | 0.450 | 0.539 |
| 0.75 | 0.095 | 0.155 | 0.245 | 0.441 | 0.552 |
| 1.35 | 0.096 | 0.143 | 0.229 | 0.409 | 0.522 |
| 2.30 | 0.099 | 0.155 | 0.236 | 0.433 | 0.541 |
| 4.00 | 0.098 | 0.159 | 0.249 | 0.409 | 0.571 |
| 6.00 | 0.099 | 0.154 | 0.247 | 0.441 | 0.624 |
| 8.00 | 0.095 | 0.155 | 0.248 | 0.434 | 0.598 |
| 10.00 | 0.105 | 0.151 | 0.244 | 0.464 | 0.607 |
| 12.00 | 0.099 | 0.162 | 0.257 | 0.426 | 0.678 |
| 14.00 | 0.098 | 0.158 | 0.253 | 0.485 | 0.705 |
| 16.00 | 0.115 | 0.155 | 0.256 | 0.437 | 0.675 |

The mean squared displacement of Se, in Å²:

| Time (ps) | 300 K | 500 K | 700 K | 900 K | 1100 K |
| --- | --- | --- | --- | --- | --- |
| 0.05 | 0.021 | 0.033 | 0.048 | 0.062 | 0.075 |
| 0.10 | 0.057 | 0.090 | 0.133 | 0.177 | 0.209 |
| 0.15 | 0.085 | 0.135 | 0.201 | 0.272 | 0.321 |
| 0.25 | 0.117 | 0.187 | 0.281 | 0.388 | 0.455 |
| 0.45 | 0.132 | 0.210 | 0.326 | 0.449 | 0.547 |
| 0.75 | 0.136 | 0.218 | 0.324 | 0.473 | 0.602 |
| 1.35 | 0.151 | 0.244 | 0.352 | 0.486 | 0.651 |
| 2.30 | 0.144 | 0.289 | 0.383 | 0.497 | 0.674 |
| 4.00 | 0.159 | 0.298 | 0.466 | 0.479 | 0.663 |
| 6.00 | 0.164 | 0.319 | 0.473 | 0.503 | 0.703 |
| 8.00 | 0.179 | 0.349 | 0.427 | 0.518 | 0.692 |
| 10.00 | 0.193 | 0.311 | 0.376 | 0.538 | 0.686 |
| 12.00 | 0.211 | 0.301 | 0.384 | 0.499 | 0.631 |
| 14.00 | 0.229 | 0.359 | 0.483 | 0.550 | 0.750 |
| 16.00 | 0.257 | 0.384 | 0.511 | 0.546 | 0.721 |

U is the variance of an atom's position along one direction, for the atoms that kept to one site, with their mean position over each picosecond within 1 Å of it, and B = 8π²U is the thermal factor that diffraction would measure. Their errors are from the scatter among copies of one site, and from how far the run was off its temperature, and are doubled, since the copies don't move independently. The counts and the furthest move compare an atom's mean position in the last picosecond with that in the first, so they leave out vibration and fast turning. D is a sixth of the slope of the mean squared displacement, between a tenth and four tenths of the run. It is resolved if it's over three times its error, from resampling the atoms, and ten atoms went beyond 2 Å, or if it's over twice its error and five went beyond 6 Å. The element then diffuses if two went beyond 6 Å, and otherwise D is an upper limit. Short of that, it changes place if any atom went beyond 2 Å, and strays if over a quarter of its atoms didn't keep to one site. Otherwise it vibrates, off its site if half its atoms ended over 0.5 Å from any.

| T (K) | Element | Atoms | Kept one site | Median from a site (Å) | U (Å²) | B (Å²) | Over 2 Å | Over 6 Å | Furthest (Å) | D (cm²/s) | Verdict |
| --- | --- | --- | --- | --- | --- | --- | --- | --- | --- | --- | --- |
| 300 | F | 12 | 12 | 0.50 | 0.0477 ± 0.0025 | 3.77 ± 0.20 | 0 | 0 | 0.5 | not resolved | vibrates |
| 300 | Si | 48 | 43 | 0.46 | 0.0281 ± 0.0011 | 2.22 ± 0.09 | 0 | 0 | 0.5 | not resolved | vibrates |
| 300 | Fe | 36 | 36 | 0.15 | 0.0176 ± 0.0008 | 1.39 ± 0.06 | 0 | 0 | 0.2 | not resolved | vibrates |
| 300 | Se | 144 | 116 | 0.25 | 0.0232 ± 0.0009 | 1.83 ± 0.07 | 0 | 0 | 2.0 | not resolved | vibrates |
| 500 | F | 12 | 8 | 0.29 | 0.0637 ± 0.0047 | 5.03 ± 0.37 | 0 | 0 | 1.1 | not resolved | strays |
| 500 | Si | 48 | 24 | 0.73 | 0.0228 ± 0.0006 | 1.80 ± 0.04 | 0 | 0 | 1.2 | not resolved | strays |
| 500 | Fe | 36 | 36 | 0.15 | 0.0258 ± 0.0005 | 2.04 ± 0.04 | 0 | 0 | 0.2 | not resolved | vibrates |
| 500 | Se | 144 | 96 | 0.28 | 0.0266 ± 0.0005 | 2.10 ± 0.04 | 0 | 0 | 1.8 | not resolved | strays |
| 700 | F | 12 | 8 | 0.42 | 0.0962 ± 0.0046 | 7.59 ± 0.36 | 0 | 0 | 1.0 | not resolved | strays |
| 700 | Si | 48 | 24 | 0.42 | 0.0324 ± 0.0008 | 2.56 ± 0.07 | 0 | 0 | 1.1 | not resolved | strays |
| 700 | Fe | 36 | 36 | 0.23 | 0.0406 ± 0.0008 | 3.20 ± 0.06 | 0 | 0 | 0.3 | not resolved | vibrates |
| 700 | Se | 144 | 96 | 0.28 | 0.0393 ± 0.0007 | 3.10 ± 0.05 | 0 | 0 | 1.7 | not resolved | strays |
| 900 | F | 12 | 9 | 0.55 | 0.1291 ± 0.0066 | 10.19 ± 0.52 | 0 | 0 | 0.7 | not resolved | vibrates off its site |
| 900 | Si | 48 | 42 | 0.42 | 0.0607 ± 0.0016 | 4.79 ± 0.12 | 0 | 0 | 0.6 | not resolved | vibrates |
| 900 | Fe | 36 | 36 | 0.28 | 0.0724 ± 0.0025 | 5.71 ± 0.19 | 0 | 0 | 0.7 | not resolved | vibrates |
| 900 | Se | 144 | 114 | 0.44 | 0.0713 ± 0.0016 | 5.63 ± 0.13 | 0 | 0 | 1.1 | not resolved | vibrates |
| 1100 | F | 12 | 8 | 0.41 | 0.1628 ± 0.0116 | 12.86 ± 0.91 | 0 | 0 | 1.0 | not resolved | strays |
| 1100 | Si | 48 | 12 | 0.96 | 0.0649 ± 0.0036 | 5.13 ± 0.29 | 0 | 0 | 0.7 | not resolved | strays |
| 1100 | Fe | 36 | 22 | 0.42 | 0.0808 ± 0.0039 | 6.38 ± 0.31 | 0 | 0 | 2.0 | not resolved | strays |
| 1100 | Se | 144 | 65 | 0.52 | 0.0814 ± 0.0028 | 6.43 ± 0.22 | 0 | 0 | 1.2 | not resolved | strays |

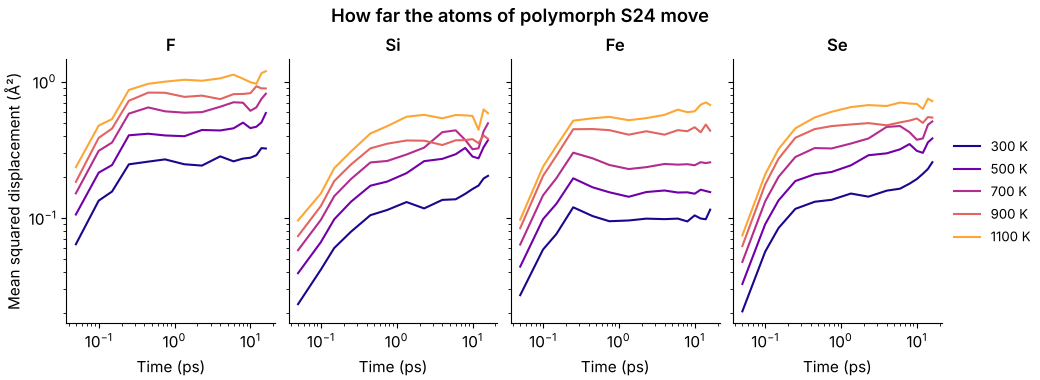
Each element's mean squared displacement against time in polymorph S24, with no defects put in. A level line is bounded motion, such as vibration or a group's turning, and one that keeps rising is hopping, diffusion or the sliding of layers or chains.

### Radial distributions

g(r) is the density of one element's atoms at a distance r from another's, over their mean density. It was gathered in the mean cell in steps of 0.05 Å, and is printed in steps of 0.1 Å from the first that isn't empty.

At 300 K:

| r (Å) | F–F | F–Si | F–Fe | F–Se | Si–Si | Si–Fe | Si–Se | Fe–Fe | Fe–Se | Se–Se |
| --- | --- | --- | --- | --- | --- | --- | --- | --- | --- | --- |
| 1.55 | 0 | 27.47 | 0 | 0 | 0 | 0 | 0 | 0 | 0 | 0 |
| 1.65 | 0 | 10.49 | 0 | 0 | 0 | 0 | 0 | 0 | 0 | 0 |
| 1.75 | 0 | 0 | 0 | 0 | 0 | 0 | 0 | 0 | 0 | 0 |
| 1.85 | 0 | 0 | 0 | 0 | 0 | 0 | 0 | 0 | 0 | 0 |
| 1.95 | 0 | 0 | 0 | 0 | 0 | 0 | 0 | 0 | 0 | 0 |
| 2.05 | 0 | 0 | 0 | 0 | 0 | 0 | 0 | 0 | 0 | 0 |
| 2.15 | 0 | 0 | 0 | 0 | 0 | 0 | 1.20 | 0 | 0 | 0 |
| 2.25 | 0 | 0 | 0 | 0 | 0 | 0 | 13.65 | 0 | 0.66 | 0 |
| 2.35 | 0 | 0 | 0 | 0 | 0 | 0 | 7.63 | 0 | 5.04 | 0 |
| 2.45 | 0 | 0 | 0 | 0 | 0 | 0 | 0.35 | 0 | 9.26 | 0 |
| 2.55 | 0.20 | 0 | 0 | 0 | 0 | 0 | 0.01 | 0.02 | 7.03 | 0 |
| 2.65 | 0.18 | 0 | 0 | 0 | 0 | 0 | 0 | 0.24 | 2.83 | 0 |
| 2.75 | 0.16 | 0 | 0 | 0.01 | 0.13 | 0 | 0 | 1.48 | 0.71 | 0 |
| 2.85 | 0.31 | 0 | 0 | 0.03 | 1.50 | 0.01 | 0 | 4.31 | 0.18 | 0.02 |
| 2.95 | 1.76 | 0 | 0 | 0.25 | 1.71 | 0 | 0 | 5.62 | 0.14 | 0.04 |
| 3.05 | 2.17 | 0 | 0 | 1.55 | 0.40 | 0.01 | 0 | 4.33 | 0.20 | 0.11 |
| 3.15 | 2.70 | 0.05 | 0 | 3.80 | 0.01 | 0.10 | 0 | 2.38 | 0.22 | 0.23 |
| 3.25 | 3.13 | 0.10 | 0 | 3.85 | 0.16 | 0.49 | 0 | 2.33 | 0.29 | 0.47 |
| 3.35 | 2.59 | 0.22 | 0 | 2.16 | 1.47 | 1.20 | 0 | 3.77 | 0.33 | 1.32 |
| 3.45 | 2.35 | 0.85 | 0 | 1.36 | 4.70 | 2.27 | 0.01 | 5.65 | 0.36 | 2.69 |
| 3.55 | 2.41 | 1.93 | 0 | 1.27 | 5.34 | 2.61 | 0.05 | 5.99 | 0.42 | 3.38 |
| 3.65 | 1.72 | 2.60 | 0 | 1.23 | 2.94 | 2.03 | 0.18 | 4.76 | 0.34 | 3.71 |
| 3.75 | 1.26 | 3.38 | 0 | 1.27 | 1.04 | 1.06 | 0.46 | 3.53 | 0.35 | 3.93 |
| 3.85 | 0.43 | 3.97 | 0 | 0.99 | 0.46 | 0.78 | 0.70 | 3.10 | 0.39 | 3.52 |
| 3.95 | 0.90 | 3.27 | 0 | 0.95 | 0.37 | 1.09 | 0.95 | 2.15 | 0.60 | 2.36 |
| 4.05 | 0.15 | 2.63 | 0 | 0.88 | 0.44 | 1.35 | 1.39 | 1.26 | 0.93 | 1.26 |
| 4.15 | 0.07 | 1.85 | 0.01 | 0.93 | 0.31 | 0.79 | 1.76 | 0.35 | 1.13 | 0.72 |
| 4.25 | 0 | 1.54 | 0.02 | 0.90 | 0.11 | 0.23 | 1.71 | 0.09 | 1.14 | 0.50 |
| 4.35 | 0 | 1.31 | 0.04 | 0.93 | 0.14 | 0.02 | 1.27 | 0.04 | 0.82 | 0.38 |
| 4.45 | 0 | 1.36 | 0.35 | 0.87 | 0.51 | 0 | 0.88 | 0 | 0.55 | 0.29 |
| 4.55 | 0 | 1.18 | 0.82 | 1.03 | 0.88 | 0 | 0.70 | 0 | 0.65 | 0.26 |
| 4.65 | 0 | 0.81 | 1.64 | 1.17 | 0.82 | 0 | 0.82 | 0 | 1.04 | 0.31 |
| 4.75 | 0 | 1.08 | 1.82 | 1.09 | 0.54 | 0 | 0.90 | 0 | 1.43 | 0.42 |
| 4.85 | 0 | 0.81 | 1.58 | 1.01 | 0.30 | 0 | 0.77 | 0 | 1.64 | 0.54 |
| 4.95 | 0 | 1.02 | 0.86 | 0.82 | 0.36 | 0 | 0.76 | 0 | 1.57 | 0.66 |
| 5.05 | 0.05 | 0.88 | 0.33 | 0.77 | 0.61 | 0.01 | 0.90 | 0 | 1.24 | 0.66 |
| 5.15 | 0 | 1.00 | 0.02 | 0.68 | 0.61 | 0.06 | 1.13 | 0 | 1.08 | 0.66 |
| 5.25 | 0 | 1.07 | 0 | 0.65 | 0.55 | 0.19 | 1.35 | 0.01 | 1.19 | 0.64 |
| 5.35 | 0 | 1.16 | 0 | 0.66 | 0.68 | 0.38 | 1.62 | 0.06 | 1.51 | 0.55 |
| 5.45 | 0.13 | 1.18 | 0 | 0.62 | 0.73 | 0.44 | 1.81 | 0.19 | 2.07 | 0.46 |
| 5.55 | 0.25 | 1.20 | 0 | 0.68 | 0.89 | 0.45 | 1.57 | 0.64 | 2.20 | 0.38 |
| 5.65 | 0.36 | 1.34 | 0 | 0.82 | 1.00 | 0.41 | 1.23 | 1.45 | 1.83 | 0.34 |
| 5.75 | 0.58 | 1.28 | 0.02 | 0.99 | 1.09 | 0.40 | 1.10 | 2.09 | 1.34 | 0.40 |
| 5.85 | 0.67 | 1.10 | 0.02 | 1.02 | 1.33 | 0.62 | 0.99 | 2.39 | 1.19 | 0.59 |
| 5.95 | 0.97 | 1.01 | 0.02 | 1.06 | 1.68 | 0.86 | 0.87 | 2.19 | 1.23 | 0.97 |

At 500 K:

| r (Å) | F–F | F–Si | F–Fe | F–Se | Si–Si | Si–Fe | Si–Se | Fe–Fe | Fe–Se | Se–Se |
| --- | --- | --- | --- | --- | --- | --- | --- | --- | --- | --- |
| 1.45 | 0 | 0.15 | 0 | 0 | 0 | 0 | 0 | 0 | 0 | 0 |
| 1.55 | 0 | 25.08 | 0 | 0 | 0 | 0 | 0 | 0 | 0 | 0 |
| 1.65 | 0 | 12.91 | 0 | 0 | 0 | 0 | 0 | 0 | 0 | 0 |
| 1.75 | 0 | 0.05 | 0 | 0 | 0 | 0 | 0 | 0 | 0 | 0 |
| 1.85 | 0 | 0 | 0 | 0 | 0 | 0 | 0 | 0 | 0 | 0 |
| 1.95 | 0 | 0 | 0 | 0 | 0 | 0 | 0 | 0 | 0 | 0 |
| 2.05 | 0 | 0 | 0 | 0 | 0 | 0 | 0.02 | 0 | 0 | 0 |
| 2.15 | 0 | 0 | 0 | 0 | 0 | 0 | 2.23 | 0 | 0.04 | 0 |
| 2.25 | 0 | 0 | 0 | 0 | 0 | 0 | 11.60 | 0 | 1.13 | 0 |
| 2.35 | 0 | 0 | 0 | 0 | 0 | 0 | 7.84 | 0 | 5.14 | 0 |
| 2.45 | 0 | 0 | 0 | 0 | 0 | 0 | 1.24 | 0 | 7.95 | 0 |
| 2.55 | 0 | 0 | 0 | 0 | 0 | 0 | 0.05 | 0.09 | 6.44 | 0 |
| 2.65 | 0.73 | 0 | 0 | 0 | 0.01 | 0 | 0 | 0.46 | 3.28 | 0.01 |
| 2.75 | 0.17 | 0 | 0 | 0.01 | 0.23 | 0 | 0 | 1.71 | 1.35 | 0.02 |
| 2.85 | 1.56 | 0 | 0 | 0.08 | 1.38 | 0 | 0 | 3.59 | 0.59 | 0.02 |
| 2.95 | 2.20 | 0 | 0 | 0.64 | 1.49 | 0.01 | 0 | 4.39 | 0.34 | 0.06 |
| 3.05 | 1.65 | 0 | 0 | 1.79 | 0.57 | 0.05 | 0 | 3.88 | 0.29 | 0.14 |
| 3.15 | 2.57 | 0.08 | 0 | 3.17 | 0.09 | 0.28 | 0 | 3.42 | 0.30 | 0.29 |
| 3.25 | 2.79 | 0.18 | 0 | 3.36 | 0.20 | 0.91 | 0 | 3.36 | 0.32 | 0.60 |
| 3.35 | 2.28 | 0.46 | 0 | 2.28 | 1.68 | 1.69 | 0 | 3.82 | 0.30 | 1.28 |
| 3.45 | 2.60 | 0.88 | 0 | 1.45 | 4.00 | 2.48 | 0.02 | 4.78 | 0.30 | 2.35 |
| 3.55 | 1.94 | 1.88 | 0 | 1.07 | 5.14 | 2.34 | 0.05 | 5.06 | 0.28 | 3.26 |
| 3.65 | 1.73 | 2.48 | 0 | 1.25 | 2.90 | 1.57 | 0.19 | 4.28 | 0.32 | 3.81 |
| 3.75 | 0.82 | 3.09 | 0 | 1.18 | 1.47 | 0.99 | 0.39 | 2.87 | 0.27 | 3.89 |
| 3.85 | 0.95 | 3.06 | 0 | 1.05 | 0.65 | 0.79 | 0.70 | 2.71 | 0.37 | 3.31 |
| 3.95 | 0.66 | 3.33 | 0 | 1.04 | 0.46 | 0.94 | 1.03 | 2.39 | 0.62 | 2.43 |
| 4.05 | 0.23 | 2.77 | 0 | 1.15 | 0.39 | 0.99 | 1.31 | 2.16 | 0.83 | 1.52 |
| 4.15 | 0.08 | 1.88 | 0.01 | 0.99 | 0.30 | 0.76 | 1.60 | 1.14 | 0.93 | 0.83 |
| 4.25 | 0.07 | 1.59 | 0.06 | 1.00 | 0.20 | 0.42 | 1.48 | 0.58 | 1.02 | 0.48 |
| 4.35 | 0.07 | 1.38 | 0.12 | 0.96 | 0.23 | 0.13 | 1.19 | 0.21 | 0.92 | 0.32 |
| 4.45 | 0 | 1.19 | 0.51 | 1.01 | 0.47 | 0.02 | 0.95 | 0.05 | 0.82 | 0.26 |
| 4.55 | 0 | 1.42 | 0.89 | 1.03 | 0.70 | 0.01 | 0.96 | 0.01 | 0.86 | 0.29 |
| 4.65 | 0 | 1.36 | 1.51 | 0.98 | 0.72 | 0 | 1.00 | 0 | 1.06 | 0.33 |
| 4.75 | 0 | 1.06 | 1.50 | 0.95 | 0.68 | 0 | 1.06 | 0 | 1.23 | 0.40 |
| 4.85 | 0 | 1.12 | 1.45 | 0.92 | 0.39 | 0 | 0.98 | 0 | 1.46 | 0.49 |
| 4.95 | 0 | 0.99 | 0.94 | 0.81 | 0.44 | 0 | 0.83 | 0 | 1.50 | 0.57 |
| 5.05 | 0.15 | 0.80 | 0.39 | 0.75 | 0.52 | 0.02 | 0.83 | 0 | 1.29 | 0.64 |
| 5.15 | 0.10 | 0.76 | 0.15 | 0.66 | 0.58 | 0.10 | 0.94 | 0.01 | 1.25 | 0.66 |
| 5.25 | 0.14 | 0.82 | 0.03 | 0.60 | 0.61 | 0.20 | 1.18 | 0.05 | 1.27 | 0.65 |
| 5.35 | 0.04 | 0.84 | 0.01 | 0.65 | 0.66 | 0.38 | 1.43 | 0.10 | 1.45 | 0.63 |
| 5.45 | 0.43 | 0.92 | 0.01 | 0.71 | 0.88 | 0.48 | 1.72 | 0.24 | 1.76 | 0.52 |
| 5.55 | 0.46 | 1.01 | 0 | 0.70 | 0.93 | 0.52 | 1.64 | 0.55 | 1.85 | 0.46 |
| 5.65 | 0.32 | 1.14 | 0.01 | 0.75 | 1.09 | 0.43 | 1.37 | 1.19 | 1.70 | 0.44 |
| 5.75 | 0.54 | 1.27 | 0.02 | 0.89 | 1.19 | 0.52 | 1.10 | 1.61 | 1.41 | 0.49 |
| 5.85 | 0.37 | 1.33 | 0.06 | 0.93 | 1.33 | 0.66 | 0.94 | 2.01 | 1.29 | 0.66 |
| 5.95 | 0.58 | 1.33 | 0.07 | 1.00 | 1.27 | 0.87 | 0.80 | 2.20 | 1.18 | 0.96 |

At 700 K:

| r (Å) | F–F | F–Si | F–Fe | F–Se | Si–Si | Si–Fe | Si–Se | Fe–Fe | Fe–Se | Se–Se |
| --- | --- | --- | --- | --- | --- | --- | --- | --- | --- | --- |
| 1.45 | 0 | 1.04 | 0 | 0 | 0 | 0 | 0 | 0 | 0 | 0 |
| 1.55 | 0 | 23.23 | 0 | 0 | 0 | 0 | 0 | 0 | 0 | 0 |
| 1.65 | 0 | 13.53 | 0 | 0 | 0 | 0 | 0 | 0 | 0 | 0 |
| 1.75 | 0 | 0.65 | 0 | 0 | 0 | 0 | 0 | 0 | 0 | 0 |
| 1.85 | 0 | 0 | 0 | 0 | 0 | 0 | 0 | 0 | 0 | 0 |
| 1.95 | 0 | 0 | 0 | 0 | 0 | 0 | 0 | 0 | 0 | 0 |
| 2.05 | 0 | 0 | 0 | 0 | 0 | 0 | 0.11 | 0 | 0 | 0 |
| 2.15 | 0 | 0 | 0 | 0 | 0 | 0 | 2.72 | 0 | 0.13 | 0 |
| 2.25 | 0 | 0 | 0 | 0 | 0 | 0 | 10.45 | 0 | 1.55 | 0 |
| 2.35 | 0 | 0 | 0 | 0 | 0 | 0 | 7.64 | 0 | 5.08 | 0 |
| 2.45 | 0.44 | 0 | 0 | 0 | 0 | 0 | 1.87 | 0.12 | 7.11 | 0 |
| 2.55 | 0.39 | 0 | 0 | 0.01 | 0.02 | 0 | 0.27 | 0.31 | 5.84 | 0.01 |
| 2.65 | 0.36 | 0 | 0 | 0.02 | 0 | 0 | 0.03 | 0.92 | 3.39 | 0.01 |
| 2.75 | 0.34 | 0 | 0 | 0.12 | 0.38 | 0 | 0 | 1.99 | 1.73 | 0.02 |
| 2.85 | 2.07 | 0 | 0 | 0.38 | 1.13 | 0.01 | 0 | 2.77 | 0.84 | 0.04 |
| 2.95 | 2.24 | 0.06 | 0 | 0.95 | 1.30 | 0.05 | 0 | 3.64 | 0.42 | 0.07 |
| 3.05 | 2.22 | 0.17 | 0 | 2.13 | 0.67 | 0.14 | 0 | 3.73 | 0.32 | 0.20 |
| 3.15 | 2.09 | 0.13 | 0 | 2.72 | 0.40 | 0.48 | 0 | 3.93 | 0.27 | 0.37 |
| 3.25 | 2.20 | 0.38 | 0 | 2.89 | 0.56 | 0.95 | 0.02 | 3.74 | 0.28 | 0.82 |
| 3.35 | 2.52 | 0.85 | 0 | 2.21 | 1.71 | 1.48 | 0.02 | 3.80 | 0.25 | 1.45 |
| 3.45 | 2.39 | 1.07 | 0 | 1.69 | 3.47 | 1.77 | 0.06 | 4.67 | 0.31 | 2.36 |
| 3.55 | 1.23 | 1.88 | 0 | 1.16 | 4.23 | 1.92 | 0.11 | 4.45 | 0.34 | 3.02 |
| 3.65 | 0.88 | 2.38 | 0 | 1.03 | 3.42 | 1.67 | 0.26 | 4.26 | 0.33 | 3.35 |
| 3.75 | 1.01 | 2.65 | 0 | 1.19 | 1.73 | 1.31 | 0.46 | 3.49 | 0.37 | 3.49 |
| 3.85 | 0.53 | 2.81 | 0 | 0.98 | 0.85 | 1.09 | 0.74 | 2.66 | 0.45 | 3.11 |
| 3.95 | 0.84 | 2.78 | 0 | 0.97 | 0.47 | 0.98 | 0.98 | 2.32 | 0.64 | 2.34 |
| 4.05 | 0.40 | 2.53 | 0.01 | 1.00 | 0.33 | 0.92 | 1.29 | 1.69 | 0.76 | 1.59 |
| 4.15 | 0.38 | 2.13 | 0.05 | 0.99 | 0.32 | 0.80 | 1.43 | 1.15 | 0.88 | 1.00 |
| 4.25 | 0.22 | 1.99 | 0.15 | 1.01 | 0.30 | 0.45 | 1.35 | 0.80 | 0.98 | 0.66 |
| 4.35 | 0.20 | 1.42 | 0.38 | 1.04 | 0.33 | 0.21 | 1.25 | 0.42 | 0.92 | 0.51 |
| 4.45 | 0.20 | 1.23 | 0.72 | 0.93 | 0.43 | 0.09 | 0.96 | 0.18 | 0.93 | 0.41 |
| 4.55 | 0 | 1.30 | 0.80 | 1.00 | 0.68 | 0.02 | 0.91 | 0.11 | 0.96 | 0.39 |
| 4.65 | 0.06 | 1.28 | 1.13 | 0.92 | 0.74 | 0.01 | 0.84 | 0.04 | 1.12 | 0.41 |
| 4.75 | 0.11 | 1.06 | 1.46 | 0.96 | 0.57 | 0.01 | 0.88 | 0.01 | 1.13 | 0.48 |
| 4.85 | 0 | 1.06 | 1.24 | 0.89 | 0.47 | 0.01 | 0.87 | 0.01 | 1.32 | 0.52 |
| 4.95 | 0.21 | 0.88 | 0.83 | 0.81 | 0.44 | 0.03 | 0.88 | 0.01 | 1.35 | 0.58 |
| 5.05 | 0.15 | 0.93 | 0.50 | 0.76 | 0.49 | 0.04 | 0.89 | 0.02 | 1.31 | 0.60 |
| 5.15 | 0.10 | 0.87 | 0.23 | 0.71 | 0.66 | 0.09 | 1.05 | 0.04 | 1.35 | 0.59 |
| 5.25 | 0.14 | 0.96 | 0.12 | 0.77 | 0.73 | 0.17 | 1.30 | 0.11 | 1.40 | 0.56 |
| 5.35 | 0.36 | 0.95 | 0.05 | 0.78 | 0.62 | 0.31 | 1.53 | 0.22 | 1.47 | 0.52 |
| 5.45 | 0.30 | 1.15 | 0.03 | 0.75 | 0.67 | 0.33 | 1.69 | 0.45 | 1.70 | 0.50 |
| 5.55 | 0.59 | 1.18 | 0.01 | 0.89 | 0.87 | 0.43 | 1.58 | 0.72 | 1.75 | 0.45 |
| 5.65 | 0.41 | 1.07 | 0.02 | 0.80 | 0.96 | 0.54 | 1.42 | 1.07 | 1.64 | 0.50 |
| 5.75 | 0.47 | 1.17 | 0.05 | 0.87 | 1.11 | 0.59 | 1.09 | 1.59 | 1.49 | 0.60 |
| 5.85 | 0.41 | 1.01 | 0.07 | 0.95 | 1.26 | 0.69 | 0.96 | 1.73 | 1.35 | 0.77 |
| 5.95 | 0.73 | 1.14 | 0.08 | 0.94 | 1.51 | 0.83 | 0.85 | 2.12 | 1.19 | 1.03 |

At 900 K:

| r (Å) | F–F | F–Si | F–Fe | F–Se | Si–Si | Si–Fe | Si–Se | Fe–Fe | Fe–Se | Se–Se |
| --- | --- | --- | --- | --- | --- | --- | --- | --- | --- | --- |
| 1.45 | 0 | 0.68 | 0 | 0 | 0 | 0 | 0 | 0 | 0 | 0 |
| 1.55 | 0 | 22.50 | 0 | 0 | 0 | 0 | 0 | 0 | 0 | 0 |
| 1.65 | 0 | 14.56 | 0 | 0 | 0 | 0 | 0 | 0 | 0 | 0 |
| 1.75 | 0 | 0.93 | 0 | 0 | 0 | 0 | 0 | 0 | 0 | 0 |
| 1.85 | 0 | 0 | 0 | 0 | 0 | 0 | 0 | 0 | 0 | 0 |
| 1.95 | 0 | 0 | 0 | 0 | 0 | 0 | 0 | 0 | 0 | 0 |
| 2.05 | 0 | 0 | 0 | 0 | 0 | 0 | 0.19 | 0 | 0.01 | 0 |
| 2.15 | 0 | 0 | 0 | 0 | 0 | 0 | 2.94 | 0 | 0.29 | 0 |
| 2.25 | 0 | 0 | 0 | 0 | 0 | 0 | 9.62 | 0 | 1.76 | 0 |
| 2.35 | 0 | 0 | 0 | 0 | 0 | 0 | 7.60 | 0.03 | 5.03 | 0.01 |
| 2.45 | 0.21 | 0 | 0 | 0 | 0 | 0 | 2.41 | 0.19 | 6.28 | 0.03 |
| 2.55 | 0.20 | 0 | 0 | 0.02 | 0 | 0 | 0.40 | 0.56 | 5.45 | 0.02 |
| 2.65 | 1.10 | 0.02 | 0 | 0.08 | 0.10 | 0 | 0.04 | 0.97 | 3.52 | 0.03 |
| 2.75 | 0.52 | 0 | 0 | 0.19 | 0.46 | 0.01 | 0.01 | 1.72 | 1.83 | 0.04 |
| 2.85 | 1.13 | 0 | 0 | 0.58 | 1.10 | 0.02 | 0 | 2.59 | 1.18 | 0.04 |
| 2.95 | 2.55 | 0.09 | 0 | 1.07 | 1.06 | 0.09 | 0 | 3.10 | 0.62 | 0.10 |
| 3.05 | 2.24 | 0.10 | 0 | 2.12 | 0.75 | 0.29 | 0 | 3.51 | 0.44 | 0.23 |
| 3.15 | 1.86 | 0.31 | 0 | 2.99 | 0.55 | 0.57 | 0.01 | 3.82 | 0.32 | 0.52 |
| 3.25 | 1.98 | 0.66 | 0 | 2.79 | 0.69 | 1.09 | 0.01 | 4.20 | 0.29 | 0.89 |
| 3.35 | 2.66 | 0.84 | 0 | 2.18 | 1.78 | 1.62 | 0.04 | 4.09 | 0.28 | 1.53 |
| 3.45 | 1.76 | 1.29 | 0 | 1.72 | 2.84 | 1.59 | 0.07 | 4.00 | 0.29 | 2.25 |
| 3.55 | 1.35 | 1.83 | 0 | 1.20 | 3.72 | 1.64 | 0.16 | 4.17 | 0.31 | 2.81 |
| 3.65 | 1.77 | 2.09 | 0 | 1.07 | 3.48 | 1.60 | 0.27 | 3.28 | 0.33 | 3.13 |
| 3.75 | 0.94 | 2.48 | 0 | 1.03 | 2.12 | 1.40 | 0.48 | 3.12 | 0.43 | 3.19 |
| 3.85 | 0.71 | 2.77 | 0.01 | 0.95 | 1.15 | 1.01 | 0.74 | 3.15 | 0.49 | 2.95 |
| 3.95 | 0.59 | 2.64 | 0 | 0.87 | 0.57 | 0.96 | 0.99 | 2.37 | 0.60 | 2.27 |
| 4.05 | 0.64 | 2.39 | 0.03 | 0.98 | 0.43 | 0.91 | 1.16 | 1.85 | 0.72 | 1.65 |
| 4.15 | 0.31 | 2.06 | 0.09 | 1.04 | 0.34 | 0.65 | 1.27 | 1.39 | 0.81 | 1.16 |
| 4.25 | 0.22 | 1.75 | 0.19 | 0.95 | 0.26 | 0.51 | 1.21 | 0.92 | 0.87 | 0.81 |
| 4.35 | 0.41 | 1.67 | 0.30 | 0.97 | 0.31 | 0.28 | 1.23 | 0.78 | 0.97 | 0.58 |
| 4.45 | 0 | 1.18 | 0.71 | 0.95 | 0.41 | 0.15 | 1.12 | 0.43 | 1.00 | 0.48 |
| 4.55 | 0.19 | 1.29 | 1.03 | 0.91 | 0.58 | 0.06 | 0.96 | 0.24 | 1.06 | 0.44 |
| 4.65 | 0.06 | 1.05 | 1.12 | 0.95 | 0.59 | 0.04 | 0.95 | 0.12 | 1.12 | 0.48 |
| 4.75 | 0 | 0.96 | 1.43 | 0.83 | 0.63 | 0.02 | 0.96 | 0.06 | 1.16 | 0.49 |
| 4.85 | 0.05 | 1.11 | 1.15 | 0.83 | 0.65 | 0.02 | 0.88 | 0.05 | 1.18 | 0.55 |
| 4.95 | 0 | 1.12 | 0.82 | 0.82 | 0.63 | 0.02 | 0.88 | 0.05 | 1.30 | 0.56 |
| 5.05 | 0.10 | 0.94 | 0.53 | 0.76 | 0.58 | 0.06 | 0.93 | 0.09 | 1.26 | 0.55 |
| 5.15 | 0 | 1.10 | 0.33 | 0.74 | 0.67 | 0.13 | 1.05 | 0.09 | 1.32 | 0.58 |
| 5.25 | 0.09 | 1.07 | 0.18 | 0.81 | 0.66 | 0.19 | 1.27 | 0.21 | 1.37 | 0.55 |
| 5.35 | 0.37 | 1.16 | 0.08 | 0.79 | 0.69 | 0.30 | 1.46 | 0.29 | 1.46 | 0.52 |
| 5.45 | 0.31 | 1.17 | 0.07 | 0.78 | 0.71 | 0.34 | 1.60 | 0.55 | 1.56 | 0.53 |
| 5.55 | 0.30 | 1.10 | 0.08 | 0.84 | 0.79 | 0.47 | 1.55 | 0.75 | 1.61 | 0.56 |
| 5.65 | 0.53 | 1.14 | 0.05 | 0.81 | 0.97 | 0.50 | 1.37 | 1.00 | 1.56 | 0.59 |
| 5.75 | 0.51 | 1.08 | 0.05 | 0.92 | 1.09 | 0.56 | 1.13 | 1.39 | 1.49 | 0.67 |
| 5.85 | 0.50 | 1.10 | 0.11 | 0.98 | 1.16 | 0.64 | 0.98 | 1.50 | 1.36 | 0.83 |
| 5.95 | 0.70 | 1.03 | 0.11 | 1.05 | 1.45 | 0.79 | 0.84 | 1.82 | 1.22 | 1.02 |

At 1100 K:

| r (Å) | F–F | F–Si | F–Fe | F–Se | Si–Si | Si–Fe | Si–Se | Fe–Fe | Fe–Se | Se–Se |
| --- | --- | --- | --- | --- | --- | --- | --- | --- | --- | --- |
| 1.45 | 0 | 1.36 | 0 | 0 | 0 | 0 | 0 | 0 | 0 | 0 |
| 1.55 | 0 | 20.58 | 0 | 0 | 0 | 0 | 0 | 0 | 0 | 0 |
| 1.65 | 0 | 15.04 | 0 | 0 | 0 | 0 | 0 | 0 | 0 | 0 |
| 1.75 | 0 | 1.70 | 0 | 0 | 0 | 0 | 0 | 0 | 0 | 0 |
| 1.85 | 0 | 0.05 | 0 | 0 | 0 | 0 | 0 | 0 | 0 | 0 |
| 1.95 | 0 | 0 | 0 | 0 | 0 | 0 | 0 | 0 | 0 | 0 |
| 2.05 | 0 | 0 | 0 | 0 | 0 | 0 | 0.36 | 0 | 0.03 | 0 |
| 2.15 | 0 | 0 | 0 | 0 | 0 | 0 | 3.77 | 0 | 0.34 | 0 |
| 2.25 | 0.25 | 0 | 0 | 0 | 0 | 0 | 8.16 | 0.03 | 1.86 | 0.02 |
| 2.35 | 0.23 | 0 | 0 | 0 | 0 | 0 | 7.19 | 0.08 | 4.67 | 0.04 |
| 2.45 | 0.64 | 0 | 0 | 0.01 | 0 | 0 | 2.81 | 0.26 | 6.04 | 0.05 |
| 2.55 | 0.81 | 0 | 0 | 0.01 | 0.04 | 0 | 0.76 | 0.74 | 4.93 | 0.05 |
| 2.65 | 1.48 | 0 | 0 | 0.05 | 0.16 | 0.01 | 0.17 | 0.94 | 3.57 | 0.03 |
| 2.75 | 0.88 | 0.02 | 0 | 0.10 | 0.38 | 0.02 | 0.03 | 1.97 | 2.15 | 0.04 |
| 2.85 | 2.26 | 0.06 | 0 | 0.55 | 0.76 | 0.11 | 0.01 | 2.81 | 1.29 | 0.06 |
| 2.95 | 1.80 | 0.15 | 0 | 1.24 | 1.11 | 0.19 | 0 | 2.81 | 0.80 | 0.12 |
| 3.05 | 1.98 | 0.19 | 0 | 1.82 | 0.77 | 0.38 | 0 | 3.36 | 0.51 | 0.27 |
| 3.15 | 2.77 | 0.33 | 0 | 2.65 | 0.70 | 0.72 | 0.01 | 3.62 | 0.41 | 0.51 |
| 3.25 | 2.12 | 0.55 | 0 | 2.98 | 0.88 | 1.22 | 0.03 | 3.57 | 0.32 | 1.01 |
| 3.35 | 2.10 | 0.99 | 0 | 2.11 | 1.79 | 1.39 | 0.04 | 3.95 | 0.32 | 1.52 |
| 3.45 | 1.21 | 1.27 | 0 | 1.69 | 2.84 | 1.61 | 0.11 | 4.09 | 0.30 | 2.17 |
| 3.55 | 1.36 | 1.80 | 0 | 1.32 | 3.46 | 1.45 | 0.17 | 3.45 | 0.31 | 2.73 |
| 3.65 | 1.19 | 2.02 | 0 | 1.08 | 3.08 | 1.38 | 0.29 | 3.42 | 0.36 | 2.97 |
| 3.75 | 0.65 | 2.37 | 0 | 1.09 | 2.38 | 1.32 | 0.48 | 3.24 | 0.48 | 3.02 |
| 3.85 | 0.53 | 2.76 | 0 | 0.99 | 1.15 | 1.05 | 0.66 | 2.64 | 0.53 | 2.82 |
| 3.95 | 0.68 | 2.35 | 0.01 | 0.91 | 0.67 | 0.91 | 0.88 | 2.51 | 0.61 | 2.27 |
| 4.05 | 0.72 | 2.51 | 0.07 | 1.01 | 0.51 | 0.82 | 1.14 | 1.58 | 0.67 | 1.77 |
| 4.15 | 0.23 | 2.12 | 0.11 | 0.92 | 0.44 | 0.72 | 1.23 | 1.46 | 0.78 | 1.27 |
| 4.25 | 0.51 | 1.56 | 0.29 | 0.96 | 0.30 | 0.62 | 1.28 | 1.11 | 0.78 | 0.88 |
| 4.35 | 0 | 1.64 | 0.53 | 1.01 | 0.29 | 0.36 | 1.23 | 0.93 | 0.92 | 0.67 |
| 4.45 | 0.13 | 1.74 | 0.74 | 0.95 | 0.44 | 0.21 | 1.10 | 0.70 | 0.97 | 0.52 |
| 4.55 | 0 | 1.19 | 0.82 | 0.94 | 0.58 | 0.09 | 1.04 | 0.61 | 1.02 | 0.47 |
| 4.65 | 0.06 | 1.23 | 0.92 | 0.95 | 0.64 | 0.06 | 0.99 | 0.35 | 1.10 | 0.44 |
| 4.75 | 0.06 | 1.21 | 1.08 | 0.90 | 0.59 | 0.05 | 1.00 | 0.37 | 1.15 | 0.48 |
| 4.85 | 0.17 | 1.09 | 0.90 | 0.88 | 0.63 | 0.04 | 0.95 | 0.21 | 1.19 | 0.50 |
| 4.95 | 0.27 | 0.99 | 0.79 | 0.91 | 0.53 | 0.07 | 0.88 | 0.23 | 1.22 | 0.55 |
| 5.05 | 0.05 | 1.00 | 0.66 | 0.79 | 0.60 | 0.07 | 0.96 | 0.23 | 1.31 | 0.57 |
| 5.15 | 0.10 | 0.86 | 0.34 | 0.76 | 0.65 | 0.13 | 1.05 | 0.29 | 1.33 | 0.56 |
| 5.25 | 0.10 | 0.95 | 0.23 | 0.72 | 0.66 | 0.22 | 1.21 | 0.28 | 1.43 | 0.57 |
| 5.35 | 0.32 | 0.96 | 0.18 | 0.75 | 0.75 | 0.30 | 1.37 | 0.38 | 1.50 | 0.57 |
| 5.45 | 0.27 | 1.01 | 0.07 | 0.73 | 0.81 | 0.37 | 1.53 | 0.62 | 1.52 | 0.55 |
| 5.55 | 0.43 | 1.02 | 0.07 | 0.87 | 0.96 | 0.38 | 1.51 | 0.71 | 1.53 | 0.57 |
| 5.65 | 0.33 | 1.04 | 0.08 | 0.85 | 0.96 | 0.52 | 1.29 | 1.11 | 1.48 | 0.64 |
| 5.75 | 0.44 | 1.15 | 0.09 | 0.83 | 1.02 | 0.58 | 1.17 | 1.09 | 1.43 | 0.70 |
| 5.85 | 0.77 | 1.05 | 0.16 | 0.90 | 1.21 | 0.70 | 0.99 | 1.51 | 1.35 | 0.84 |
| 5.95 | 0.71 | 1.13 | 0.12 | 0.99 | 1.28 | 0.83 | 0.86 | 1.60 | 1.22 | 0.97 |

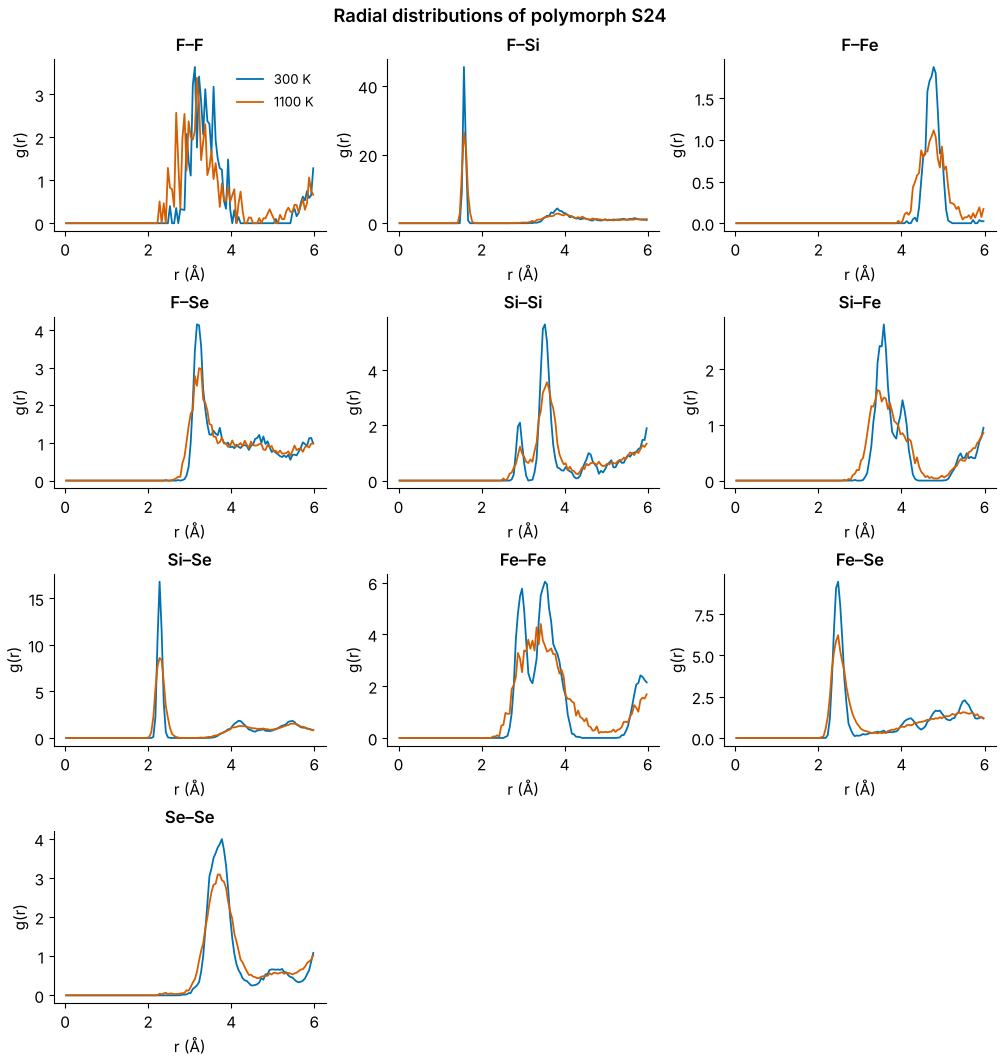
The radial distribution of each pair of elements in polymorph S24, at 300 and 1100 K.

The number of neighbours is the integral of 4πr²ρ g(r) out to the minimum after the first peak, on the finer steps. A peak under 0.8 doesn't count, and a pair is left out unless g(r), smoothed, then falls to under 1 and under 0.6 of the peak within the range gathered.

| T (K) | Pair | Peak (Å) | Height | Minimum (Å) | Of the second round the first | Of the first round the second |
| --- | --- | --- | --- | --- | --- | --- |
| 300 | F–F | 3.12 | 3.6 | 4.35 | 0.67 | 0.67 |
| 500 | F–F | 3.18 | 3.6 | 4.55 | 0.67 | 0.67 |
| 1100 | F–F | 3.18 | 3.4 | 4.65 | 0.65 | 0.65 |
| 300 | F–Si | 1.58 | 45.5 | 1.85 | 1.00 | 0.25 |
| 500 | F–Si | 1.58 | 39.5 | 1.90 | 1.00 | 0.25 |
| 700 | F–Si | 1.58 | 33.1 | 1.95 | 1.00 | 0.25 |
| 900 | F–Si | 1.58 | 30.8 | 1.95 | 1.00 | 0.25 |
| 1100 | F–Si | 1.58 | 26.5 | 2.00 | 1.00 | 0.25 |
| 300 | F–Fe | 4.78 | 1.9 | 5.35 | 1.33 | 0.44 |
| 500 | F–Fe | 4.67 | 1.6 | 5.60 | 1.33 | 0.44 |
| 700 | F–Fe | 4.78 | 1.5 | 5.60 | 1.34 | 0.45 |
| 900 | F–Fe | 4.78 | 1.5 | 5.70 | 1.42 | 0.47 |
| 1100 | F–Fe | 4.78 | 1.1 | 5.55 | 1.34 | 0.45 |
| 300 | F–Se | 3.18 | 4.2 | 5.45 | 15.59 | 1.30 |
| 500 | F–Se | 3.23 | 3.8 | 5.25 | 14.12 | 1.18 |
| 700 | F–Se | 3.28 | 3.0 | 5.15 | 13.33 | 1.11 |
| 900 | F–Se | 3.18 | 3.0 | 5.20 | 13.37 | 1.11 |
| 1100 | F–Se | 3.23 | 3.0 | 5.35 | 14.35 | 1.20 |
| 300 | Si–Si | 2.93 | 2.1 | 3.20 | 0.33 | 0.33 |
| 500 | Si–Si | 2.88 | 1.8 | 3.20 | 0.34 | 0.34 |
| 700 | Si–Si | 2.93 | 1.4 | 3.20 | 0.35 | 0.35 |
| 900 | Si–Si | 2.88 | 1.1 | 3.20 | 0.35 | 0.35 |
| 1100 | Si–Si | 3.58 | 3.6 | 4.30 | 2.68 | 2.68 |
| 300 | Si–Fe | 3.58 | 2.8 | 3.85 | 1.01 | 1.34 |
| 500 | Si–Fe | 3.48 | 2.7 | 4.85 | 1.50 | 2.00 |
| 700 | Si–Fe | 3.58 | 1.9 | 4.80 | 1.50 | 2.00 |
| 900 | Si–Fe | 3.62 | 1.8 | 4.80 | 1.50 | 2.00 |
| 1100 | Si–Fe | 3.43 | 1.6 | 4.85 | 1.51 | 2.02 |
| 300 | Si–Se | 2.27 | 16.8 | 2.70 | 3.75 | 1.25 |
| 500 | Si–Se | 2.27 | 13.6 | 2.80 | 3.75 | 1.25 |
| 700 | Si–Se | 2.27 | 11.7 | 3.00 | 3.75 | 1.25 |
| 900 | Si–Se | 2.27 | 10.6 | 2.90 | 3.75 | 1.25 |
| 1100 | Si–Se | 2.27 | 8.6 | 3.00 | 3.75 | 1.25 |
| 700 | Fe–Fe | 3.48 | 4.9 | 4.90 | 4.67 | 4.67 |
| 900 | Fe–Fe | 3.53 | 4.4 | 4.85 | 4.66 | 4.66 |
| 1100 | Fe–Fe | 3.43 | 4.4 | 4.95 | 4.76 | 4.76 |
| 300 | Fe–Se | 2.48 | 9.5 | 2.95 | 5.04 | 1.26 |
| 500 | Fe–Se | 2.48 | 8.1 | 3.75 | 5.95 | 1.49 |
| 700 | Fe–Se | 2.48 | 7.3 | 3.35 | 5.40 | 1.35 |
| 900 | Fe–Se | 2.48 | 6.4 | 3.40 | 5.45 | 1.36 |
| 1100 | Fe–Se | 2.48 | 6.2 | 3.45 | 5.53 | 1.38 |
| 300 | Se–Se | 3.78 | 4.0 | 4.55 | 11.01 | 11.01 |
| 500 | Se–Se | 3.73 | 4.0 | 4.50 | 10.81 | 10.81 |
| 700 | Se–Se | 3.73 | 3.6 | 4.60 | 10.99 | 10.99 |
| 900 | Se–Se | 3.78 | 3.2 | 4.60 | 10.87 | 10.87 |
| 1100 | Se–Se | 3.68 | 3.1 | 4.65 | 11.03 | 11.03 |

### Vibrational spectra

Each element's spectrum is the power of the Fourier transform of its velocities, in overlapping windows of 4 ps, with the frequencies corrected for the time step. For comparison the 720 harmonic modes of the same box were found at 0 K by finite displacements, up to 27.0 THz, and none is imaginary beyond 0.3i THz. The difference between the two is from expansion and anharmonic motion.

The spectrum of F in 1/THz, smoothed by a Gaussian of σ = 0.30 THz, up to 30.8 THz and without the empty rows:

| THz | Harmonic | 300 K | 500 K | 700 K | 900 K | 1100 K |
| --- | --- | --- | --- | --- | --- | --- |
| 0.25 | 0.005 | 0.007 | 0.007 | 0.008 | 0.011 | 0.010 |
| 0.75 | 0.029 | 0.029 | 0.031 | 0.038 | 0.039 | 0.034 |
| 1.25 | 0.070 | 0.067 | 0.067 | 0.065 | 0.065 | 0.060 |
| 1.75 | 0.085 | 0.098 | 0.081 | 0.070 | 0.070 | 0.074 |
| 2.25 | 0.071 | 0.079 | 0.067 | 0.064 | 0.066 | 0.069 |
| 2.75 | 0.057 | 0.065 | 0.053 | 0.058 | 0.060 | 0.056 |
| 3.25 | 0.066 | 0.078 | 0.056 | 0.062 | 0.067 | 0.057 |
| 3.75 | 0.081 | 0.079 | 0.065 | 0.067 | 0.076 | 0.063 |
| 4.25 | 0.080 | 0.085 | 0.075 | 0.075 | 0.088 | 0.074 |
| 4.75 | 0.078 | 0.073 | 0.067 | 0.066 | 0.073 | 0.069 |
| 5.25 | 0.055 | 0.077 | 0.080 | 0.092 | 0.090 | 0.097 |
| 5.75 | 0.217 | 0.242 | 0.267 | 0.251 | 0.240 | 0.257 |
| 6.25 | 0.310 | 0.302 | 0.334 | 0.321 | 0.299 | 0.307 |
| 6.75 | 0.207 | 0.137 | 0.147 | 0.167 | 0.158 | 0.144 |
| 7.25 | 0.030 | 0.026 | 0.029 | 0.041 | 0.048 | 0.043 |
| 7.75 | 0.003 | 0.010 | 0.014 | 0.025 | 0.032 | 0.033 |
| 8.25 | 0.030 | 0.039 | 0.048 | 0.051 | 0.055 | 0.058 |
| 8.75 | 0.092 | 0.083 | 0.072 | 0.052 | 0.052 | 0.049 |
| 9.25 | 0.030 | 0.040 | 0.025 | 0.018 | 0.017 | 0.015 |
| 9.75 | 0.001 | 0.005 | 0.004 | 0.004 | 0.005 | 0.005 |
| 10.25 | 0.000 | 0.001 | 0.002 | 0.003 | 0.003 | 0.004 |
| 10.75 | 0.000 | 0.001 | 0.002 | 0.002 | 0.003 | 0.003 |
| 11.25 | 0.001 | 0.001 | 0.002 | 0.002 | 0.003 | 0.004 |
| 11.75 | 0.001 | 0.002 | 0.003 | 0.003 | 0.004 | 0.005 |
| 12.25 | 0.001 | 0.002 | 0.003 | 0.004 | 0.005 | 0.006 |
| 12.75 | 0.002 | 0.003 | 0.004 | 0.005 | 0.005 | 0.005 |
| 13.25 | 0.003 | 0.004 | 0.004 | 0.005 | 0.004 | 0.004 |
| 13.75 | 0.004 | 0.004 | 0.004 | 0.004 | 0.004 | 0.004 |
| 14.25 | 0.004 | 0.003 | 0.003 | 0.003 | 0.003 | 0.003 |
| 14.75 | 0.002 | 0.002 | 0.002 | 0.002 | 0.002 | 0.002 |
| 15.25 | 0.001 | 0.001 | 0.001 | 0.001 | 0.001 | 0.001 |
| 15.75 | 0.000 | 0.001 | 0.001 | 0.001 | 0.001 | 0.001 |
| 16.25 | 0.000 | 0.000 | 0.000 | 0.001 | 0.001 | 0.001 |
| 16.75 | 0.000 | 0.000 | 0.000 | 0.001 | 0.001 | 0.001 |
| 17.25 | 0.000 | 0.000 | 0.000 | 0.001 | 0.001 | 0.001 |
| 17.75 | 0.000 | 0.000 | 0.000 | 0.001 | 0.001 | 0.001 |
| 18.25 | 0.000 | 0.000 | 0.000 | 0.001 | 0.001 | 0.001 |
| 18.75 | 0.000 | 0.000 | 0.000 | 0.001 | 0.001 | 0.002 |
| 19.25 | 0.000 | 0.000 | 0.001 | 0.001 | 0.001 | 0.002 |
| 19.75 | 0.000 | 0.001 | 0.001 | 0.002 | 0.002 | 0.002 |
| 20.25 | 0.000 | 0.001 | 0.001 | 0.002 | 0.002 | 0.002 |
| 20.75 | 0.000 | 0.001 | 0.001 | 0.001 | 0.001 | 0.002 |
| 21.25 | 0.000 | 0.000 | 0.001 | 0.001 | 0.001 | 0.002 |
| 21.75 | 0.000 | 0.000 | 0.000 | 0.001 | 0.001 | 0.003 |
| 22.25 | 0.000 | 0.000 | 0.001 | 0.001 | 0.002 | 0.004 |
| 22.75 | 0.000 | 0.000 | 0.001 | 0.002 | 0.003 | 0.004 |
| 23.25 | 0.000 | 0.001 | 0.001 | 0.002 | 0.004 | 0.006 |
| 23.75 | 0.000 | 0.001 | 0.002 | 0.004 | 0.006 | 0.010 |
| 24.25 | 0.000 | 0.002 | 0.004 | 0.006 | 0.011 | 0.017 |
| 24.75 | 0.000 | 0.003 | 0.008 | 0.014 | 0.023 | 0.031 |
| 25.25 | 0.000 | 0.008 | 0.020 | 0.037 | 0.043 | 0.057 |
| 25.75 | 0.013 | 0.042 | 0.063 | 0.076 | 0.073 | 0.084 |
| 26.25 | 0.102 | 0.119 | 0.123 | 0.106 | 0.089 | 0.081 |
| 26.75 | 0.180 | 0.118 | 0.105 | 0.072 | 0.055 | 0.038 |
| 27.25 | 0.084 | 0.043 | 0.034 | 0.023 | 0.015 | 0.012 |
| 27.75 | 0.004 | 0.007 | 0.007 | 0.007 | 0.004 | 0.005 |
| 28.25 | 0.000 | 0.002 | 0.002 | 0.003 | 0.002 | 0.002 |
| 28.75 | 0.000 | 0.001 | 0.001 | 0.001 | 0.001 | 0.001 |
| 29.25 | 0.000 | 0.000 | 0.000 | 0.001 | 0.001 | 0.001 |

The spectrum of Si in 1/THz, smoothed by a Gaussian of σ = 0.30 THz, up to 30.8 THz and without the empty rows:

| THz | Harmonic | 300 K | 500 K | 700 K | 900 K | 1100 K |
| --- | --- | --- | --- | --- | --- | --- |
| 0.25 | 0.006 | 0.006 | 0.005 | 0.005 | 0.008 | 0.007 |
| 0.75 | 0.017 | 0.018 | 0.017 | 0.021 | 0.023 | 0.020 |
| 1.25 | 0.030 | 0.033 | 0.032 | 0.033 | 0.035 | 0.032 |
| 1.75 | 0.037 | 0.039 | 0.034 | 0.035 | 0.038 | 0.033 |
| 2.25 | 0.037 | 0.036 | 0.032 | 0.035 | 0.039 | 0.035 |
| 2.75 | 0.040 | 0.040 | 0.035 | 0.037 | 0.042 | 0.038 |
| 3.25 | 0.044 | 0.048 | 0.039 | 0.043 | 0.047 | 0.042 |
| 3.75 | 0.048 | 0.051 | 0.045 | 0.048 | 0.050 | 0.044 |
| 4.25 | 0.039 | 0.042 | 0.041 | 0.041 | 0.044 | 0.039 |
| 4.75 | 0.037 | 0.034 | 0.030 | 0.030 | 0.033 | 0.032 |
| 5.25 | 0.017 | 0.016 | 0.014 | 0.014 | 0.016 | 0.015 |
| 5.75 | 0.005 | 0.007 | 0.007 | 0.008 | 0.010 | 0.009 |
| 6.25 | 0.005 | 0.006 | 0.006 | 0.007 | 0.008 | 0.008 |
| 6.75 | 0.004 | 0.004 | 0.005 | 0.006 | 0.007 | 0.007 |
| 7.25 | 0.002 | 0.003 | 0.004 | 0.005 | 0.006 | 0.007 |
| 7.75 | 0.001 | 0.003 | 0.004 | 0.007 | 0.011 | 0.012 |
| 8.25 | 0.009 | 0.013 | 0.016 | 0.019 | 0.023 | 0.025 |
| 8.75 | 0.029 | 0.028 | 0.026 | 0.023 | 0.026 | 0.030 |
| 9.25 | 0.009 | 0.016 | 0.014 | 0.017 | 0.024 | 0.036 |
| 9.75 | 0.000 | 0.009 | 0.020 | 0.036 | 0.057 | 0.078 |
| 10.25 | 0.010 | 0.048 | 0.079 | 0.095 | 0.117 | 0.125 |
| 10.75 | 0.087 | 0.140 | 0.148 | 0.148 | 0.148 | 0.143 |
| 11.25 | 0.163 | 0.156 | 0.147 | 0.150 | 0.153 | 0.150 |
| 11.75 | 0.169 | 0.153 | 0.157 | 0.161 | 0.166 | 0.164 |
| 12.25 | 0.207 | 0.192 | 0.185 | 0.183 | 0.184 | 0.171 |
| 12.75 | 0.196 | 0.191 | 0.195 | 0.173 | 0.155 | 0.151 |
| 13.25 | 0.160 | 0.171 | 0.156 | 0.144 | 0.122 | 0.136 |
| 13.75 | 0.138 | 0.136 | 0.151 | 0.135 | 0.114 | 0.118 |
| 14.25 | 0.160 | 0.129 | 0.123 | 0.103 | 0.083 | 0.078 |
| 14.75 | 0.118 | 0.071 | 0.068 | 0.069 | 0.053 | 0.049 |
| 15.25 | 0.060 | 0.042 | 0.039 | 0.039 | 0.028 | 0.025 |
| 15.75 | 0.028 | 0.027 | 0.020 | 0.016 | 0.011 | 0.011 |
| 16.25 | 0.012 | 0.011 | 0.007 | 0.005 | 0.006 | 0.008 |
| 16.75 | 0.001 | 0.002 | 0.003 | 0.004 | 0.005 | 0.006 |
| 17.25 | 0.000 | 0.001 | 0.003 | 0.004 | 0.005 | 0.005 |
| 17.75 | 0.000 | 0.001 | 0.002 | 0.003 | 0.004 | 0.005 |
| 18.25 | 0.000 | 0.001 | 0.002 | 0.003 | 0.003 | 0.004 |
| 18.75 | 0.000 | 0.001 | 0.002 | 0.003 | 0.003 | 0.004 |
| 19.25 | 0.000 | 0.001 | 0.002 | 0.002 | 0.003 | 0.004 |
| 19.75 | 0.000 | 0.001 | 0.001 | 0.002 | 0.003 | 0.004 |
| 20.25 | 0.000 | 0.001 | 0.001 | 0.002 | 0.002 | 0.004 |
| 20.75 | 0.000 | 0.001 | 0.001 | 0.002 | 0.002 | 0.003 |
| 21.25 | 0.000 | 0.001 | 0.001 | 0.002 | 0.002 | 0.003 |
| 21.75 | 0.000 | 0.001 | 0.001 | 0.002 | 0.002 | 0.003 |
| 22.25 | 0.000 | 0.001 | 0.001 | 0.002 | 0.002 | 0.003 |
| 22.75 | 0.000 | 0.001 | 0.001 | 0.001 | 0.002 | 0.002 |
| 23.25 | 0.000 | 0.001 | 0.001 | 0.001 | 0.002 | 0.003 |
| 23.75 | 0.000 | 0.001 | 0.001 | 0.002 | 0.002 | 0.003 |
| 24.25 | 0.000 | 0.001 | 0.001 | 0.002 | 0.003 | 0.004 |
| 24.75 | 0.000 | 0.001 | 0.002 | 0.003 | 0.005 | 0.006 |
| 25.25 | 0.000 | 0.002 | 0.004 | 0.007 | 0.009 | 0.011 |
| 25.75 | 0.002 | 0.008 | 0.012 | 0.015 | 0.014 | 0.016 |
| 26.25 | 0.018 | 0.023 | 0.023 | 0.021 | 0.018 | 0.015 |
| 26.75 | 0.034 | 0.023 | 0.020 | 0.015 | 0.012 | 0.008 |
| 27.25 | 0.016 | 0.009 | 0.007 | 0.005 | 0.003 | 0.003 |
| 27.75 | 0.001 | 0.002 | 0.002 | 0.002 | 0.001 | 0.001 |
| 28.25 | 0.000 | 0.001 | 0.001 | 0.001 | 0.001 | 0.001 |

The spectrum of Fe in 1/THz, smoothed by a Gaussian of σ = 0.30 THz, up to 30.8 THz and without the empty rows:

| THz | Harmonic | 300 K | 500 K | 700 K | 900 K | 1100 K |
| --- | --- | --- | --- | --- | --- | --- |
| 0.25 | 0.008 | 0.006 | 0.006 | 0.008 | 0.014 | 0.017 |
| 0.75 | 0.029 | 0.035 | 0.034 | 0.043 | 0.062 | 0.061 |
| 1.25 | 0.072 | 0.094 | 0.092 | 0.100 | 0.122 | 0.122 |
| 1.75 | 0.128 | 0.150 | 0.141 | 0.146 | 0.173 | 0.174 |
| 2.25 | 0.157 | 0.155 | 0.149 | 0.153 | 0.170 | 0.174 |
| 2.75 | 0.132 | 0.125 | 0.128 | 0.126 | 0.130 | 0.133 |
| 3.25 | 0.085 | 0.081 | 0.077 | 0.085 | 0.090 | 0.095 |
| 3.75 | 0.046 | 0.050 | 0.052 | 0.066 | 0.073 | 0.081 |
| 4.25 | 0.032 | 0.044 | 0.055 | 0.070 | 0.082 | 0.095 |
| 4.75 | 0.031 | 0.047 | 0.081 | 0.102 | 0.114 | 0.128 |
| 5.25 | 0.023 | 0.108 | 0.181 | 0.177 | 0.160 | 0.161 |
| 5.75 | 0.153 | 0.248 | 0.263 | 0.224 | 0.183 | 0.161 |
| 6.25 | 0.314 | 0.269 | 0.223 | 0.196 | 0.165 | 0.142 |
| 6.75 | 0.326 | 0.213 | 0.184 | 0.160 | 0.139 | 0.126 |
| 7.25 | 0.231 | 0.156 | 0.134 | 0.120 | 0.104 | 0.102 |
| 7.75 | 0.110 | 0.102 | 0.081 | 0.077 | 0.067 | 0.067 |
| 8.25 | 0.078 | 0.053 | 0.039 | 0.039 | 0.040 | 0.041 |
| 8.75 | 0.034 | 0.018 | 0.019 | 0.024 | 0.026 | 0.027 |
| 9.25 | 0.002 | 0.009 | 0.013 | 0.019 | 0.019 | 0.020 |
| 9.75 | 0.000 | 0.008 | 0.011 | 0.015 | 0.015 | 0.015 |
| 10.25 | 0.000 | 0.006 | 0.009 | 0.011 | 0.011 | 0.012 |
| 10.75 | 0.000 | 0.006 | 0.007 | 0.009 | 0.009 | 0.010 |
| 11.25 | 0.000 | 0.004 | 0.006 | 0.007 | 0.007 | 0.008 |
| 11.75 | 0.001 | 0.003 | 0.004 | 0.005 | 0.006 | 0.006 |
| 12.25 | 0.001 | 0.003 | 0.003 | 0.004 | 0.004 | 0.005 |
| 12.75 | 0.001 | 0.002 | 0.003 | 0.003 | 0.003 | 0.004 |
| 13.25 | 0.000 | 0.001 | 0.002 | 0.002 | 0.002 | 0.003 |
| 13.75 | 0.000 | 0.001 | 0.001 | 0.002 | 0.002 | 0.002 |
| 14.25 | 0.000 | 0.001 | 0.001 | 0.001 | 0.001 | 0.002 |
| 14.75 | 0.000 | 0.001 | 0.001 | 0.001 | 0.001 | 0.001 |
| 15.25 | 0.000 | 0.000 | 0.000 | 0.001 | 0.001 | 0.001 |
| 15.75 | 0.000 | 0.000 | 0.000 | 0.000 | 0.001 | 0.001 |

The spectrum of Se in 1/THz, smoothed by a Gaussian of σ = 0.30 THz, up to 30.8 THz and without the empty rows:

| THz | Harmonic | 300 K | 500 K | 700 K | 900 K | 1100 K |
| --- | --- | --- | --- | --- | --- | --- |
| 0.25 | 0.016 | 0.018 | 0.016 | 0.020 | 0.027 | 0.028 |
| 0.75 | 0.061 | 0.067 | 0.063 | 0.077 | 0.089 | 0.085 |
| 1.25 | 0.137 | 0.145 | 0.140 | 0.146 | 0.157 | 0.153 |
| 1.75 | 0.193 | 0.200 | 0.182 | 0.181 | 0.200 | 0.191 |
| 2.25 | 0.188 | 0.184 | 0.177 | 0.182 | 0.196 | 0.198 |
| 2.75 | 0.170 | 0.161 | 0.168 | 0.168 | 0.179 | 0.182 |
| 3.25 | 0.153 | 0.161 | 0.163 | 0.177 | 0.175 | 0.173 |
| 3.75 | 0.172 | 0.180 | 0.185 | 0.194 | 0.176 | 0.171 |
| 4.25 | 0.179 | 0.181 | 0.179 | 0.171 | 0.156 | 0.150 |
| 4.75 | 0.143 | 0.124 | 0.118 | 0.117 | 0.111 | 0.118 |
| 5.25 | 0.057 | 0.066 | 0.076 | 0.075 | 0.074 | 0.076 |
| 5.75 | 0.050 | 0.074 | 0.085 | 0.079 | 0.080 | 0.080 |
| 6.25 | 0.108 | 0.103 | 0.109 | 0.101 | 0.098 | 0.095 |
| 6.75 | 0.112 | 0.090 | 0.097 | 0.085 | 0.073 | 0.073 |
| 7.25 | 0.076 | 0.066 | 0.057 | 0.049 | 0.041 | 0.041 |
| 7.75 | 0.030 | 0.029 | 0.022 | 0.022 | 0.021 | 0.020 |
| 8.25 | 0.017 | 0.016 | 0.016 | 0.017 | 0.017 | 0.018 |
| 8.75 | 0.021 | 0.017 | 0.017 | 0.014 | 0.014 | 0.015 |
| 9.25 | 0.005 | 0.008 | 0.007 | 0.007 | 0.007 | 0.009 |
| 9.75 | 0.000 | 0.003 | 0.004 | 0.006 | 0.008 | 0.011 |
| 10.25 | 0.001 | 0.006 | 0.009 | 0.011 | 0.012 | 0.014 |
| 10.75 | 0.009 | 0.014 | 0.015 | 0.014 | 0.013 | 0.013 |
| 11.25 | 0.015 | 0.014 | 0.014 | 0.013 | 0.012 | 0.012 |
| 11.75 | 0.013 | 0.012 | 0.013 | 0.012 | 0.011 | 0.012 |
| 12.25 | 0.015 | 0.013 | 0.013 | 0.012 | 0.011 | 0.012 |
| 12.75 | 0.012 | 0.011 | 0.013 | 0.010 | 0.009 | 0.010 |
| 13.25 | 0.009 | 0.009 | 0.010 | 0.009 | 0.007 | 0.010 |
| 13.75 | 0.008 | 0.008 | 0.011 | 0.009 | 0.007 | 0.008 |
| 14.25 | 0.010 | 0.008 | 0.009 | 0.007 | 0.005 | 0.005 |
| 14.75 | 0.008 | 0.004 | 0.004 | 0.004 | 0.003 | 0.003 |
| 15.25 | 0.004 | 0.002 | 0.002 | 0.002 | 0.002 | 0.002 |
| 15.75 | 0.001 | 0.001 | 0.001 | 0.001 | 0.001 | 0.001 |
| 16.25 | 0.001 | 0.001 | 0.000 | 0.000 | 0.001 | 0.001 |
| 16.75 | 0.000 | 0.000 | 0.000 | 0.000 | 0.000 | 0.001 |
| 17.25 | 0.000 | 0.000 | 0.000 | 0.000 | 0.000 | 0.001 |

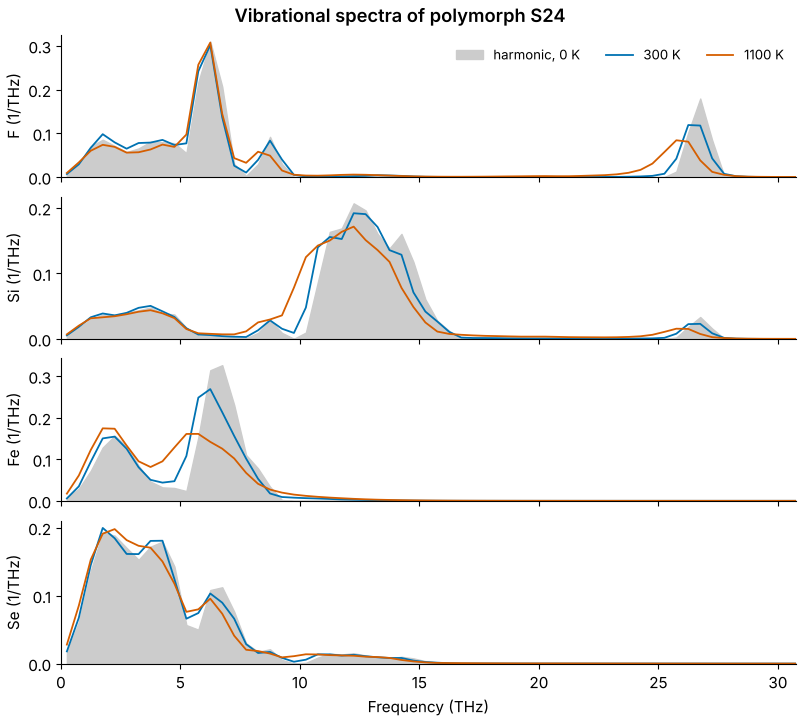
Each element's vibrational spectrum in polymorph S24, from its velocities at 300 and 1100 K, over the harmonic spectrum of the same box at 0 K (grey). Each curve has an area of 1.

Each element's mean frequency is the first moment of its spectrum before smoothing, from 0.2 THz to a quarter above the highest harmonic mode. Broad tails count in it, so it can rise while the peaks fall. The table has it in THz, with the error from the scatter between parts of the run, and its change from the harmonic one.

| Element | Harmonic | 300 K | 500 K | 700 K | 900 K | 1100 K |
| --- | --- | --- | --- | --- | --- | --- |
| F | 9.37 | 8.92 ± 0.27 (−4.7%) | 9.30 ± 0.29 (−0.7%) | 9.11 ± 0.37 (−2.7%) | 8.85 ± 0.19 (−5.5%) | 9.15 ± 0.57 (−2.4%) |
| Si | 11.50 | 11.25 ± 0.05 (−2.2%) | 11.40 ± 0.06 (−0.8%) | 11.23 ± 0.13 (−2.3%) | 10.87 ± 0.07 (−5.4%) | 11.04 ± 0.11 (−4.0%) |
| Fe | 5.25 | 5.04 ± 0.02 (−3.9%) | 4.99 ± 0.05 (−4.9%) | 4.91 ± 0.04 (−6.4%) | 4.66 ± 0.04 (−11.2%) | 4.61 ± 0.03 (−12.1%) |
| Se | 4.27 | 4.21 ± 0.04 (−1.5%) | 4.31 ± 0.03 (+0.9%) | 4.18 ± 0.04 (−2.1%) | 4.01 ± 0.04 (−6.2%) | 4.09 ± 0.01 (−4.2%) |

In the heating the potential warned, for 7% of the configurations, that its answers are less reliable.

In the runs beside the melt the potential warned, for 85% of the configurations, that its answers are less reliable.

